# Simulated properties of Na8Li7Ga7Cu8Br30, polymorph S4 (part 4 of 4)

The nominal charges in Na8Li7Ga7Cu8Br30 are Na +1, Li +1, Ga +1, Cu +1 and Br -1. A structure search gave the polymorphs and their orderings their names. “The learned potential” is the interatomic potential of that search. PET-MAD and PET-OMat are open learned potentials, and are named wherever they're used. These logs supplement a report on the compound, whose other calculations supply the inputs that aren't derived here.

S4, an ordered state, as relaxed in r²SCAN+rVV10 with no U, in fractional coordinates:
P1; a 10.605, b 12.448, c 13.138, α 111.9, β 95.9, γ 110.5
Na 0.460 0.465 0.973
Na 0.348 0.411 0.263
Na 0.794 0.360 0.880
Na 0.564 0.017 0.836
Na 0.108 0.039 0.201
Na 0.211 0.355 0.535
Na 0.950 0.209 0.046
Na 0.286 0.877 0.363
Li 0.808 0.154 0.306
Li 0.863 0.645 0.176
Li 0.630 0.302 0.152
Li 0.423 0.936 0.117
Li 0.182 0.559 0.089
Li 0.479 0.223 0.391
Li 0.040 0.496 0.339
Ga 0.712 0.856 0.997
Ga 0.244 0.105 0.921
Ga 0.910 0.486 0.599
Ga 0.755 0.657 0.448
Ga 0.056 0.694 0.884
Ga 0.977 0.006 0.559
Ga 0.663 0.549 0.747
Cu 0.605 0.840 0.272
Cu 0.457 0.774 0.515
Cu 0.675 0.624 0.602
Cu 0.504 0.747 0.852
Cu 0.010 0.230 0.715
Cu 0.888 0.673 0.733
Cu 0.367 0.160 0.624
Cu 0.181 0.798 0.618
Br 0.068 0.276 0.289
Br 0.823 0.910 0.212
Br 0.624 0.533 0.227
Br 0.161 0.587 0.566
Br 0.929 0.255 0.551
Br 0.677 0.852 0.454
Br 0.330 0.834 0.891
Br 0.080 0.487 0.865
Br 0.842 0.136 0.801
Br 0.382 0.164 0.175
Br 0.132 0.792 0.117
Br 0.930 0.453 0.125
Br 0.464 0.436 0.474
Br 0.236 0.106 0.434
Br 0.992 0.746 0.390
Br 0.577 0.784 0.686
Br 0.419 0.518 0.771
Br 0.232 0.217 0.754
Br 0.685 0.093 0.090
Br 0.433 0.704 0.096
Br 0.222 0.347 0.041
Br 0.784 0.378 0.373
Br 0.548 0.036 0.338
Br 0.291 0.637 0.334
Br 0.012 0.857 0.699
Br 0.609 0.309 0.664
Br 0.384 0.960 0.614
Br 0.956 0.964 0.978
Br 0.746 0.590 0.962
Br 0.540 0.251 0.942
Na has 6 or 7 Br at 2.76–3.26 Å; Li has 4 to 6 Br at 2.53–3.16 Å (uncounted ones from 3.15); Ga has 3 or 6 Br at 2.55–3.45 Å (uncounted ones from 3.32); Cu has 1 to 4 Br at 2.37–2.82 Å; Cu–Cu contacts of 2.43 Å; Ga–Cu contacts of 2.33–2.40 Å.
By those neighbours, the Na polyhedra share corners and edges with one another and form a three-dimensional network; the Li polyhedra share corners and edges with one another and form chains; the Ga polyhedra share corners and edges with one another and form isolated groups; the Cu polyhedra share corners with one another and form isolated groups. All the bonds between cations and anions together form a three-dimensional network.

A calculation below may use another cell or other axes, or relax the structure again.

## Dopants and hydrogen in polymorph S4 of Na₈Li₇Ga₇Cu₈Br₃₀

### The set-up

A dopant is useful if it takes a site as an ion of another charge, and leaves its spare electron or hole in a band. For each of the crystal's ions, the ion of one charge more or less that is nearest to it in tabulated radius, from a list of common dopants, was tried where one was near enough. The table has no radius for Ga at +1, so the mean over that element's other charges stood in, and its dopants may fit poorly. Hydrogen, which gets into most crystals, was put between the sites.

The supercell of 60 atoms, the settings of VASP's r²SCAN+rVV10, the formation energy and the crystal's chemical potentials are those of the native point defects. There the perfect cell's energy was −660.5279 eV, and HSE06's band edges gave E_v = 1.130 eV and a gap of 2.68 eV.

### The dopants' chemical potentials

Each dopant is as rich as it can be without forming its pure element, or one of a few of its binaries with the crystal's elements. Unlike the crystal's own competing phases, these keep their calculated energies. Its other compounds weren't calculated, and any that form first would raise its formation energy, so these values favour dissolving it. The transition levels don't depend on that. A substitute was tried ionised and neutral, and with one more carrier if the neutral one kept its first, since two carriers together can be cheaper than one.

VASP's last line for each pure dopant is this, with the cell that it's for.

```
Ca1     1 F= -.67532864E+01 E0= -.67508473E+01  d E =-.487821E-02
Se3     1 F= -.42470223E+02 E0= -.42470223E+02  d E =-.333289E-14
Zn2     1 F= -.17116649E+02 E0= -.17116188E+02  d E =-.922897E-03
Mg2     1 F= -.80571146E+01 E0= -.80553713E+01  d E =-.348669E-02
H2      1 F= -.67942095E+01 E0= -.67942095E+01  d E =-.125739E-33
```

So for each atom they have −6.7508 eV for Ca, −14.1567 eV for Se, −8.5581 eV for Zn, −4.0277 eV for Mg and −3.3971 eV for H.

For the binaries it printed these.

```
Ca2Br4      1 F= -.79505362E+02 E0= -.79505362E+02  d E =-.498348E-30
Na2Se1      1 F= -.24519793E+02 E0= -.24519793E+02  d E =-.507565E-55
Na4Se4      1 F= -.77737835E+02 E0= -.77737835E+02  d E =-.232833E-19
Li2Se1      1 F= -.23062617E+02 E0= -.23062617E+02  d E =-.127996E-24
Ga2Se2      1 F= -.53068084E+02 E0= -.53068084E+02  d E =-.197624E-11
Ga4Se6      1 F= -.13597643E+03 E0= -.13597643E+03  d E =-.350659E-12
Cu8Se4      1 F= -.14206927E+03 E0= -.14206927E+03  d E =-.308566E-21
Cu6Se4      1 F= -.12176365E+03 E0= -.12173727E+03  d E =-.527646E-01
Cu1Se1      1 F= -.25045831E+02 E0= -.25041175E+02  d E =-.931333E-02
Zn2Br4      1 F= -.75407387E+02 E0= -.75407387E+02  d E =-.756613E-35
Mg1Br2      1 F= -.35289858E+02 E0= -.35289858E+02  d E =-.227758E-20
Na1H1       1 F= -.73038129E+01 E0= -.73038129E+01  d E =-.294112E-77
Li1H1       1 F= -.66801921E+01 E0= -.66801921E+01  d E =-.100035E-18
H2Br2       1 F= -.33998450E+02 E0= -.33998450E+02  d E =-.102736E-11
```

A binary D_m X_n with a formation energy ΔH from the pure elements allows at most Δμ(D) = (ΔH − n Δμ(X))/m.

| Binary | ΔH (eV for its formula) | Most Δμ of the dopant, fixed by the rival phases (eV) |
|---|---|---|
| CaBr₂ | −6.88 | −4.89 |
| Na₂Se | −3.82 | 0.85 |
| NaSe | −2.00 | 0.33 |
| Li₂Se | −4.26 | 0.10 |
| GaSe | −1.35 | −1.05 |
| Ga₂Se₃ | −3.45 | −0.95 |
| Cu₂Se | −0.29 | −0.57 |
| Cu₃Se₂ | −0.94 | −0.69 |
| CuSe | −0.35 | −0.49 |
| ZnBr₂ | −3.02 | −1.04 |
| MgBr₂ | −5.14 | −3.15 |
| NaH | −0.63 | 1.70 |
| LiH | −0.96 | 1.22 |
| HBr | −0.54 | 0.45 |

The lowest limit counts, and the pure element's is 0.

| Dopant | Δμ, fixed by the rival phases (eV) |
|---|---|
| Ca | −4.89, by CaBr₂ |
| Se | −1.05, by GaSe |
| Zn | −1.04, by ZnBr₂ |
| Mg | −3.15, by MgBr₂ |
| H | 0.00, by H |

### Choosing each dopant's site

Each was first relaxed on every distinct site, neutral, in the potential PET-MAD, which returned these energies in eV. A star marks a relaxation that hadn't ended. An element's distinct sites are numbered, and so are the voids between the atoms, the widest first.

| Dopant | Sites |
|---|---|
| Ca-on-Na substitute | Na1 −204.202; Na2 −204.179; Na3 −204.102; Na4 −204.068; Na5 −204.112; Na6 −204.030; Na7 −204.166; Na8 −203.972 |
| Se-on-Br substitute | Br1 −202.047; Br2 −203.318; Br3 −203.294; Br4 −203.782; Br5 −203.401; Br6 −203.783; Br7 −203.791*; Br8 −203.089; Br9 −202.645; Br10 −202.565; Br11 −203.099; Br12 −202.362; Br13 −202.862*; Br14 −203.322; Br15 −203.890; Br16 −203.388; Br17 −203.270; Br18 −203.496*; Br19 −202.831; Br20 −203.006; Br21 −202.295; Br22 −203.375; Br23 −202.446; Br24 −203.011*; Br25 −203.649; Br26 −203.607; Br27 −203.624*; Br28 −202.879*; Br29 −203.366; Br30 −202.401 |
| Zn-on-Li substitute | Li1 −198.898; Li2 −198.877; Li3 −199.111; Li4 −198.929; Li5 −199.188; Li6 −199.217; Li7 −199.036 |
| Zn-on-Cu substitute | Cu1 −199.911; Cu2 −199.753; Cu3 −199.571; Cu4 −199.651; Cu5 −199.585; Cu6 −199.328; Cu7 −199.641; Cu8 −199.600 |
| Mg-on-Ga substitute | Ga1 −201.921; Ga2 −202.033; Ga3 −201.761; Ga4 −201.852; Ga5 −201.398; Ga6 −201.939; Ga7 −201.559 |
| H interstitial | void 1 −204.156*; void 2 −204.338; void 3 −204.876*; void 4 −204.176*; void 5 −203.860*; void 6 −203.343; void 7 −202.535*; void 8 −204.168* |

Together these 68 relaxations took 2 min of wall time on 60 CPU cores.

### The dopants, one by one

Each cell's orbitals, correction and error bar are found as for the native defects.

#### The Ca-on-Na substitute, on site Na1

##### Charge +1

VASP printed this energy after each step of the relaxation, in eV, and then these last iterations.

```
   1 F= -.66803983E+03 E0= -.66803983E+03  d E =-.214755E-42
   1 F= -.66815306E+03 E0= -.66815306E+03  d E =-.668153E+03
   2 F= -.66817869E+03 E0= -.66817869E+03  d E =-.668179E+03
   3 F= -.66818721E+03 E0= -.66818721E+03  d E =-.668187E+03
   4 F= -.66819245E+03 E0= -.66819245E+03  d E =-.668192E+03
   5 F= -.66819489E+03 E0= -.66819489E+03  d E =-.668195E+03
   6 F= -.66819737E+03 E0= -.66819737E+03  d E =-.668197E+03
   7 F= -.66819835E+03 E0= -.66819835E+03  d E =-.668198E+03
   8 F= -.66820023E+03 E0= -.66820023E+03  d E =-.668200E+03
   1 F= -.66820114E+03 E0= -.66820114E+03  d E =-.663880E-13

       N       E                     dE             d eps       ncg     rms          rms(c)
...
DAV:   3    -0.668201129986E+03    0.22959E-01   -0.10608E-01   648   0.135E+00    0.381E-01
DAV:   4    -0.668201204199E+03   -0.74213E-04   -0.47300E-02   768   0.183E+00    0.255E-01
DAV:   5    -0.668201428634E+03   -0.22444E-03   -0.15254E-02   752   0.110E+00    0.196E-01
DAV:   6    -0.668201281030E+03    0.14760E-03   -0.16935E-03   640   0.282E-01    0.117E-01
DAV:   7    -0.668201144205E+03    0.13683E-03   -0.84489E-04   512   0.277E-01    0.401E-02
DAV:   8    -0.668201142103E+03    0.21020E-05   -0.56029E-04   432   0.172E-01
   1 F= -.66820114E+03 E0= -.66820114E+03  d E =-.663880E-13

  free  energy   TOTEN  =      -668.20114210 eV
  energy  without entropy=     -668.20114210  energy(sigma->0) =     -668.20114210
```

At this charge every ion could keep its nominal one. It started from the perfect crystal's positions, slightly shaken. In 10 steps F fell by 0.16 eV, E0 ended at −668.2011 eV, and the largest force ended at 0.027 eV/Å. Its electrons are even in number, and this run had no unpaired spins. The relaxation and the second sampling of k took 8 min of wall time on 16 CPU cores.

Its atoms are Li 1 to 7, Na 8 to 14, Ca 15, Cu 16 to 23, Ga 24 to 30 and Br 31 to 60. These are the relaxed atoms nearest to the defect, and any others that moved far.

| Atom | From the defect (Å) | Offset x, y, z (Å) | Moved (Å) |
|---|---|---|---|
| Ca15 (the defect's) | 0.00 | 0.00 0.00 0.00 | 0.07 |
| Br51 | 2.85 | −2.10 −1.71 0.88 | 0.04 |
| Br50 | 2.90 | −1.43 2.06 1.47 | 0.11 |
| Br60 | 2.92 | 1.84 −2.24 −0.32 | 0.01 |
| Br59 | 2.94 | 2.48 1.57 −0.03 | 0.06 |
| Br47 | 2.98 | −0.36 1.85 −2.31 | 0.02 |
| Br48 | 3.10 | −1.02 −1.55 −2.48 | 0.05 |
| Br33 | 3.20 | 1.09 −0.57 2.95 | 0.09 |
| Li5 | 3.90 | −3.57 0.53 1.46 | 0.10 |
| Ga30 | 4.14 | 2.17 2.33 −2.64 | 0.07 |
| Ga25 | 4.14 | −0.67 −4.04 −0.62 | 0.22 |
| Br38 | 4.22 | −3.93 0.95 −1.20 | 0.04 |
| Li2 | 4.23 | 3.28 1.04 2.45 | 0.04 |
| Li3 | 4.25 | 2.30 −2.82 2.19 | 0.05 |

VASP's levels round the last filled one were these, in eV.

```
 k-point     1 :       0.2300   -0.2720   -0.2500
  band No.  band energies     occupation
    222       1.5853      2.00000
    223       1.6154      2.00000
    224       1.6532      2.00000
    225       1.7806      2.00000
    226       1.8433      2.00000
    227       1.9958      2.00000
    228       3.7397      0.00000
    229       3.9260      0.00000
    230       4.3723      0.00000
    231       4.4966      0.00000
    232       4.7450      0.00000
    233       4.7748      0.00000
```

The mean potential at the atoms differs from the perfect cell's so that −0.072 eV is added to each, and the perfect cell's highest filled level, 1.933 eV, is taken away. The shares are from VASP's projections on the atoms.

| Band | Level (eV) | Filling | Atoms spanned | Largest shares |
|---|---|---|---|---|
| 227 | −0.01 | 1.00 | 4 | Cu17 38%, Cu16 31%, Br36 6% |
| 228 | 1.73 | 0.00 | 11.8 | Ga30 17%, Cu18 11%, Cu21 11% |

VASP's potentials at the atoms were these, in eV.

```
       1 -30.2705       2 -30.3347       3 -30.1178       4 -30.2523       5 -30.1044
       6 -29.9935       7 -30.0364       8 -51.6893       9 -51.8476      10 -52.1334
      11 -51.8157      12 -52.0113      13 -51.7186      14 -52.0812      15 -51.8240
      16 -72.7263      17 -72.8418      18 -73.8170      19 -73.3985      20 -73.4903
      21 -74.2879      22 -72.9826      23 -73.0206      24 -72.7927      25 -72.8165
      26 -72.8567      27 -72.8777      28 -72.9935      29 -72.8996      30 -73.2351
      31 -67.9712      32 -68.6156      33 -68.4678      34 -68.5973      35 -68.6774
      36 -68.6890      37 -68.6245      38 -68.4211      39 -68.0004      40 -68.1385
      41 -68.4334      42 -68.1229      43 -68.2414      44 -68.3928      45 -68.5193
      46 -68.5980      47 -68.9619      48 -68.7921      49 -68.3175      50 -68.2462
      51 -68.2073      52 -68.3758      53 -68.1731      54 -68.2687      55 -68.7231
      56 -68.7654      57 -68.7880      58 -68.2747      59 -68.7314      60 -68.2668
```

The point-charge model gives +0.118 eV for the images. Beyond 5.30 Å the 34 far atoms' potentials differ from the model's by −0.065 V, with a scatter of 0.037 V. So E_corr = 0.118 − (+1)(−0.065) = +0.184 eV.

E_defect − E_perfect = −668.2011 − (−660.5279) = −7.673 eV.

With the second sampling of k the same atoms gave this.

```
   1 F= -.66824537E+03 E0= -.66824537E+03  d E =-.572312E-53
```

There the difference is −668.2454 − (−660.5775) = −7.668 eV. The error bar is √(0.005² + 0.037² + 0.001²), which is rounded to 0.04 eV.

Against the pure elements, with E_F = 0, E_f = −7.673 + (0.184) + (−3.274) − (−6.751) + (+1)(1.130) = −2.88 ± 0.04 eV. It becomes −2.88 + (−2.33) − (−4.89) = −0.32 eV when fixed by the rival phases.

##### Charge 0

VASP printed this energy after each step of the relaxation, in eV, and then these last iterations.

```
   1 F= -.66425984E+03 E0= -.66425984E+03  d E =-.312543E-11  mag=     1.0004
   1 F= -.66465398E+03 E0= -.66465398E+03  d E =-.664654E+03  mag=     0.9999
   2 F= -.66472568E+03 E0= -.66472568E+03  d E =-.664726E+03  mag=     1.0000
   3 F= -.66475612E+03 E0= -.66475612E+03  d E =-.664756E+03  mag=     1.0000
   4 F= -.66477257E+03 E0= -.66477257E+03  d E =-.664773E+03  mag=     1.0000
   5 F= -.66478654E+03 E0= -.66478654E+03  d E =-.664787E+03  mag=     1.0000
   6 F= -.66479777E+03 E0= -.66479777E+03  d E =-.664798E+03  mag=     1.0000
   7 F= -.66481102E+03 E0= -.66481102E+03  d E =-.664811E+03  mag=     1.0000
   8 F= -.66482028E+03 E0= -.66482028E+03  d E =-.664820E+03  mag=     1.0000
   9 F= -.66485135E+03 E0= -.66485135E+03  d E =-.664851E+03  mag=     1.0000
  10 F= -.66490748E+03 E0= -.66490748E+03  d E =-.664907E+03  mag=     1.0000
  11 F= -.66490416E+03 E0= -.66490416E+03  d E =-.664904E+03  mag=     1.0000
  12 F= -.66494095E+03 E0= -.66494095E+03  d E =-.664941E+03  mag=     1.0000
  13 F= -.66495700E+03 E0= -.66495700E+03  d E =-.664957E+03  mag=     1.0000
  14 F= -.66497093E+03 E0= -.66497093E+03  d E =-.664971E+03  mag=     1.0000
  15 F= -.66499076E+03 E0= -.66499076E+03  d E =-.664991E+03  mag=     1.0000
  16 F= -.66500924E+03 E0= -.66500924E+03  d E =-.665009E+03  mag=     1.0000
  17 F= -.66503314E+03 E0= -.66503314E+03  d E =-.665033E+03  mag=     1.0000
  18 F= -.66505629E+03 E0= -.66505629E+03  d E =-.665056E+03  mag=     1.0000
  19 F= -.66507633E+03 E0= -.66507633E+03  d E =-.665076E+03  mag=     1.0000
  20 F= -.66509336E+03 E0= -.66509336E+03  d E =-.665093E+03  mag=     1.0000
  21 F= -.66510800E+03 E0= -.66510800E+03  d E =-.665108E+03  mag=     1.0000
  22 F= -.66512348E+03 E0= -.66512348E+03  d E =-.665123E+03  mag=     1.0000
  23 F= -.66514243E+03 E0= -.66514243E+03  d E =-.665142E+03  mag=     1.0000
  24 F= -.66515623E+03 E0= -.66515623E+03  d E =-.665156E+03  mag=     1.0000
  25 F= -.66517200E+03 E0= -.66517200E+03  d E =-.665172E+03  mag=     1.0000
  26 F= -.66518611E+03 E0= -.66518611E+03  d E =-.665186E+03  mag=     1.0000
  27 F= -.66519691E+03 E0= -.66519691E+03  d E =-.665197E+03  mag=     1.0000
  28 F= -.66520531E+03 E0= -.66520531E+03  d E =-.665205E+03  mag=     1.0000
  29 F= -.66521501E+03 E0= -.66521501E+03  d E =-.665215E+03  mag=     1.0000
  30 F= -.66522549E+03 E0= -.66522549E+03  d E =-.665225E+03  mag=     1.0000
  31 F= -.66523348E+03 E0= -.66523348E+03  d E =-.665233E+03  mag=     1.0000
  32 F= -.66523929E+03 E0= -.66523929E+03  d E =-.665239E+03  mag=     1.0000
  33 F= -.66524426E+03 E0= -.66524426E+03  d E =-.665244E+03  mag=     1.0000
  34 F= -.66524960E+03 E0= -.66524960E+03  d E =-.665250E+03  mag=     1.0000
  35 F= -.66525290E+03 E0= -.66525290E+03  d E =-.665253E+03  mag=     1.0000
  36 F= -.66525527E+03 E0= -.66525527E+03  d E =-.665255E+03  mag=     1.0000
   1 F= -.66525770E+03 E0= -.66525770E+03  d E =-.400220E-12  mag=     1.0000
   1 F= -.66524650E+03 E0= -.66524650E+03  d E =-.749142E-16  mag=     1.0000
   1 F= -.66525849E+03 E0= -.66525849E+03  d E =-.830297E-14  mag=     1.0000
   1 F= -.66525085E+03 E0= -.66525085E+03  d E =-.775948E-11  mag=     1.0000
   1 F= -.66526013E+03 E0= -.66526013E+03  d E =-.109396E-12  mag=     1.0000

       N       E                     dE             d eps       ncg     rms          rms(c)
...
DAV:   6    -0.665265805636E+03    0.18685E-02   -0.34611E-02  1408   0.105E+00    0.662E-01
DAV:   7    -0.665261334138E+03    0.44715E-02   -0.25002E-02  1456   0.145E+00    0.276E-01
DAV:   8    -0.665260871058E+03    0.46308E-03   -0.14578E-02  1304   0.101E+00    0.244E-01
DAV:   9    -0.665260346390E+03    0.52467E-03   -0.22635E-03  1368   0.319E-01    0.229E-01
DAV:  10    -0.665260096605E+03    0.24979E-03   -0.29704E-03  1248   0.219E-01    0.999E-02
DAV:  11    -0.665260134756E+03   -0.38151E-04   -0.72589E-04   888   0.190E-01
   1 F= -.66526013E+03 E0= -.66526013E+03  d E =-.109396E-12  mag=     1.0000

  free  energy   TOTEN  =      -665.26013476 eV
  energy  without entropy=     -665.26013476  energy(sigma->0) =     -665.26013476
```

It has 1 electron more than the nominal charges would give. It started from PET-MAD's structure, with the bonds round one or two ions bent to hold the extra charge, slightly shaken. In 42 steps F fell by 1.00 eV, E0 ended at −665.2601 eV, and the largest force ended at 0.047 eV/Å. The cell's moment is 1.00 μB. The relaxation and the second sampling of k took 56 min of wall time on 16 CPU cores.

Its atoms are Li 1 to 7, Na 8 to 14, Ca 15, Cu 16 to 23, Ga 24 to 30 and Br 31 to 60. These are the relaxed atoms nearest to the defect, and any others that moved far or hold much spin, with the moments that VASP found in their spheres.

| Atom | From the defect (Å) | Offset x, y, z (Å) | Moved (Å) | Moment (μB) |
|---|---|---|---|---|
| Ca15 (the defect's) | 0.00 | 0.00 0.00 0.00 | 0.15 | 0.00 |
| Br51 | 2.88 | −2.11 −1.73 0.93 | 0.07 | 0.00 |
| Br50 | 2.90 | −1.42 1.96 1.59 | 0.17 | 0.00 |
| Br47 | 2.91 | −0.51 1.78 −2.25 | 0.07 | 0.02 |
| Br59 | 2.92 | 2.48 1.53 0.14 | 0.13 | 0.01 |
| Br60 | 2.92 | 1.82 −2.27 −0.26 | 0.07 | 0.00 |
| Br48 | 3.09 | −1.02 −1.63 −2.42 | 0.08 | 0.00 |
| Br33 | 3.25 | 1.03 −0.68 3.00 | 0.13 | 0.01 |
| Li5 | 3.94 | −3.61 0.47 1.51 | 0.07 | 0.00 |
| Li2 | 4.09 | 3.12 0.81 2.52 | 0.15 | 0.00 |
| Ga25 | 4.13 | −0.67 −4.03 −0.55 | 0.16 | 0.00 |
| Cu19 | 4.24 | −0.46 4.02 −1.27 | 0.21 | 0.07 |
| Na9 | 4.27 | 4.08 −0.56 −1.12 | 0.23 | 0.00 |
| Cu22 | 4.27 | 0.82 −1.40 −3.95 | 0.16 | 0.00 |
| Ga30 | 4.36 | 1.82 3.45 −1.93 | 1.33 | 0.11 |
| Br56 | 4.67 | 2.81 −0.08 −3.73 | 0.31 | 0.00 |
| Cu20 | 4.85 | −3.33 −1.56 −3.17 | 0.41 | 0.00 |
| Cu18 | 6.07 | 2.49 3.46 −4.32 | 0.71 | 0.05 |
| Ga29 | 6.44 | −2.58 −2.99 −5.09 | 0.36 | 0.01 |
| Ga26 | 6.64 | 4.70 2.15 −4.17 | 0.51 | 0.11 |
| Li6 | 6.71 | 2.15 0.42 −6.35 | 0.41 | 0.00 |
| Cu17 | 7.44 | −3.03 −0.19 6.79 | 1.14 | 0.01 |

VASP's levels round the last filled one were these, in eV.

```
 spin component 1
 k-point     1 :       0.2300   -0.2720   -0.2500
  band No.  band energies     occupation
    223       1.5774      1.00000
    224       1.6132      1.00000
    225       1.6856      1.00000
    226       1.7990      1.00000
    227       1.8712      1.00000
    228       2.7533      1.00000
    229       3.8220      0.00000
    230       4.0498      0.00000
    231       4.3143      0.00000
    232       4.4462      0.00000
    233       4.5502      0.00000
    234       4.7572      0.00000
 spin component 2
 k-point     1 :       0.2300   -0.2720   -0.2500
  band No.  band energies     occupation
    222       1.5646      1.00000
    223       1.5861      1.00000
    224       1.6208      1.00000
    225       1.6998      1.00000
    226       1.8068      1.00000
    227       1.8841      1.00000
    228       3.1302      0.00000
    229       3.9107      0.00000
    230       4.1578      0.00000
    231       4.4129      0.00000
    232       4.5040      0.00000
    233       4.6036      0.00000
```

The mean potential at the atoms differs from the perfect cell's so that −0.064 eV is added to each, and the perfect cell's highest filled level, 1.933 eV, is taken away. The shares are from VASP's projections on the atoms.

| Spin | Band | Level (eV) | Filling | Atoms spanned | Largest shares |
|---|---|---|---|---|---|
| up | 228 | 0.76 | 1.00 | 13.1 | Ga30 14%, Ga26 12%, Ga24 11% |
| up | 229 | 1.83 | 0.00 | 16 | Ga28 11%, Ga24 11%, Cu18 8% |
| down | 227 | −0.11 | 1.00 | 6.7 | Cu16 24%, Cu22 22%, Cu17 18% |
| down | 228 | 1.13 | 0.00 | 12.7 | Ga30 14%, Ga26 13%, Ga24 11% |

E_defect − E_perfect = −665.2601 − (−660.5279) = −4.732 eV.

With the second sampling of k the same atoms gave this.

```
   1 F= -.66528616E+03 E0= -.66528616E+03  d E =-.134376E-20  mag=     1.0000
```

There the difference is −665.2862 − (−660.5775) = −4.709 eV. The error bar is √(0.024² + 0.004²), which is rounded to 0.03 eV.

Against the pure elements, with E_F = 0, E_f = −4.732 + (−3.274) − (−6.751) = −1.26 ± 0.03 eV. It becomes −1.26 + (−2.33) − (−4.89) = 1.30 eV when fixed by the rival phases.

##### Charge −1

VASP printed this energy after each step of the relaxation, in eV, and then these last iterations.

```
   1 F= -.66208979E+03 E0= -.66208979E+03  d E =-.147555E-16
   1 F= -.66226584E+03 E0= -.66226584E+03  d E =-.662266E+03
   2 F= -.66232387E+03 E0= -.66232387E+03  d E =-.662324E+03
   3 F= -.66236396E+03 E0= -.66236396E+03  d E =-.662364E+03
   4 F= -.66241155E+03 E0= -.66241155E+03  d E =-.662412E+03
   5 F= -.66243986E+03 E0= -.66243986E+03  d E =-.662440E+03
   6 F= -.66247300E+03 E0= -.66247300E+03  d E =-.662473E+03
   7 F= -.66249674E+03 E0= -.66249674E+03  d E =-.662497E+03
   8 F= -.66252559E+03 E0= -.66252559E+03  d E =-.662526E+03
   9 F= -.66253966E+03 E0= -.66253966E+03  d E =-.662540E+03
  10 F= -.66255634E+03 E0= -.66255634E+03  d E =-.662556E+03
  11 F= -.66257466E+03 E0= -.66257466E+03  d E =-.662575E+03
  12 F= -.66260602E+03 E0= -.66260602E+03  d E =-.662606E+03
  13 F= -.66263207E+03 E0= -.66263207E+03  d E =-.662632E+03
  14 F= -.66263344E+03 E0= -.66263344E+03  d E =-.662633E+03
  15 F= -.66266603E+03 E0= -.66266603E+03  d E =-.662666E+03
  16 F= -.66267556E+03 E0= -.66267556E+03  d E =-.662676E+03
  17 F= -.66268466E+03 E0= -.66268466E+03  d E =-.662685E+03
  18 F= -.66269160E+03 E0= -.66269160E+03  d E =-.662692E+03
  19 F= -.66269955E+03 E0= -.66269955E+03  d E =-.662700E+03
  20 F= -.66270663E+03 E0= -.66270663E+03  d E =-.662707E+03
  21 F= -.66271658E+03 E0= -.66271658E+03  d E =-.662717E+03
  22 F= -.66272638E+03 E0= -.66272638E+03  d E =-.662726E+03
  23 F= -.66273992E+03 E0= -.66273992E+03  d E =-.662740E+03
  24 F= -.66275052E+03 E0= -.66275052E+03  d E =-.662751E+03
  25 F= -.66275919E+03 E0= -.66275919E+03  d E =-.662759E+03
  26 F= -.66277175E+03 E0= -.66277175E+03  d E =-.662772E+03
  27 F= -.66277478E+03 E0= -.66277478E+03  d E =-.662775E+03
  28 F= -.66278505E+03 E0= -.66278505E+03  d E =-.662785E+03
  29 F= -.66279040E+03 E0= -.66279040E+03  d E =-.662790E+03
  30 F= -.66279472E+03 E0= -.66279472E+03  d E =-.662795E+03
  31 F= -.66279599E+03 E0= -.66279599E+03  d E =-.662796E+03
  32 F= -.66279983E+03 E0= -.66279983E+03  d E =-.662800E+03
   1 F= -.66280133E+03 E0= -.66280133E+03  d E =-.671931E-41

       N       E                     dE             d eps       ncg     rms          rms(c)
...
DAV:   3    -0.662800445938E+03    0.48840E-01   -0.17800E-01   680   0.179E+00    0.501E-01
DAV:   4    -0.662801072682E+03   -0.62674E-03   -0.85200E-02   776   0.180E+00    0.339E-01
DAV:   5    -0.662801636238E+03   -0.56356E-03   -0.19590E-02   728   0.125E+00    0.307E-01
DAV:   6    -0.662801488479E+03    0.14776E-03   -0.18615E-03   600   0.359E-01    0.183E-01
DAV:   7    -0.662801364014E+03    0.12447E-03   -0.20567E-03   624   0.402E-01    0.657E-02
DAV:   8    -0.662801329646E+03    0.34368E-04   -0.60120E-04   408   0.282E-01
   1 F= -.66280133E+03 E0= -.66280133E+03  d E =-.671931E-41

  free  energy   TOTEN  =      -662.80132965 eV
  energy  without entropy=     -662.80132965  energy(sigma->0) =     -662.80132965
```

It has 2 electrons more than the nominal charges would give. It started from the neutral state's atoms. In 34 steps F fell by 0.71 eV, E0 ended at −662.8013 eV, and the largest force ended at 0.056 eV/Å. Its electrons are even in number, and this run had no unpaired spins. The relaxation and the second sampling of k took 23 min of wall time on 16 CPU cores.

Its atoms are Li 1 to 7, Na 8 to 14, Ca 15, Cu 16 to 23, Ga 24 to 30 and Br 31 to 60. These are the relaxed atoms nearest to the defect, and any others that moved far.

| Atom | From the defect (Å) | Offset x, y, z (Å) | Moved (Å) |
|---|---|---|---|
| Ca15 (the defect's) | 0.00 | 0.00 0.00 0.00 | 0.37 |
| Br50 | 2.85 | −1.32 1.68 1.89 | 0.42 |
| Br47 | 2.85 | −0.57 1.74 −2.19 | 0.33 |
| Br60 | 2.90 | 1.89 −2.20 −0.12 | 0.17 |
| Br51 | 2.93 | −1.99 −1.83 1.12 | 0.10 |
| Br59 | 2.97 | 2.48 1.57 0.42 | 0.19 |
| Br48 | 3.00 | −0.92 −1.73 −2.27 | 0.14 |
| Br33 | 3.59 | 1.23 −0.77 3.29 | 0.14 |
| Li5 | 3.94 | −3.51 0.33 1.76 | 0.13 |
| Cu22 | 4.08 | 0.98 −1.40 −3.71 | 0.17 |
| Br38 | 4.13 | −3.95 0.90 −0.75 | 0.15 |
| Ga25 | 4.14 | −0.59 −4.07 −0.48 | 0.30 |
| Cu19 | 4.18 | −0.36 3.98 −1.24 | 0.27 |
| Na9 | 4.31 | 4.19 −0.59 −0.84 | 0.17 |
| Ga30 | 4.42 | 1.95 3.71 −1.42 | 1.68 |
| Ga24 | 4.50 | 0.61 4.36 0.93 | 0.47 |
| Cu16 | 4.59 | −0.04 3.50 2.97 | 1.29 |
| Cu20 | 4.86 | −3.21 −1.80 −3.16 | 0.73 |
| Cu18 | 5.89 | 2.39 3.75 −3.88 | 0.36 |
| Br36 | 5.98 | 0.08 1.55 5.77 | 0.32 |
| Li4 | 6.02 | −2.52 5.09 2.00 | 0.41 |
| Br32 | 6.09 | 2.04 3.96 4.15 | 1.04 |
| Br49 | 6.27 | 3.84 −4.73 1.47 | 0.40 |
| Ga26 | 6.32 | 4.48 2.18 −3.88 | 0.82 |

These pairs are much closer than any of their kind in the perfect crystal: Ga–Ga at 2.78 Å.

VASP's levels round the last filled one were these, in eV.

```
 k-point     1 :       0.2300   -0.2720   -0.2500
  band No.  band energies     occupation
    223       1.5380      2.00000
    224       1.5755      2.00000
    225       1.6385      2.00000
    226       1.7034      2.00000
    227       1.8039      2.00000
    228       2.4957      2.00000
    229       3.6004      0.00000
    230       4.0330      0.00000
    231       4.3853      0.00000
    232       4.5047      0.00000
    233       4.7041      0.00000
    234       4.8723      0.00000
```

The mean potential at the atoms differs from the perfect cell's so that −0.062 eV is added to each, and the perfect cell's highest filled level, 1.933 eV, is taken away. The shares are from VASP's projections on the atoms.

| Band | Level (eV) | Filling | Atoms spanned | Largest shares |
|---|---|---|---|---|
| 228 | 0.50 | 1.00 | 8.3 | Cu16 28%, Ga24 13%, Cu19 10% |
| 229 | 1.60 | 0.00 | 15.4 | Ga26 13%, Cu18 11%, Cu21 9% |

VASP's potentials at the atoms were these, in eV.

```
       1 -30.2163       2 -30.3036       3 -29.9892       4 -30.2957       5 -30.1674
       6 -30.1403       7 -30.3136       8 -51.9432       9 -51.9694      10 -52.1648
      11 -51.9445      12 -52.0069      13 -51.8836      14 -52.2874      15 -51.7146
      16 -73.2932      17 -73.1411      18 -73.9912      19 -73.9480      20 -73.3141
      21 -74.3541      22 -72.9185      23 -73.3319      24 -72.3235      25 -72.9241
      26 -72.9058      27 -72.8366      28 -73.1155      29 -72.5778      30 -72.7143
      31 -68.2088      32 -68.5660      33 -68.4076      34 -68.6487      35 -68.3449
      36 -68.1971      37 -68.7466      38 -68.4487      39 -68.0266      40 -68.2881
      41 -68.5292      42 -68.2850      43 -68.3302      44 -68.3083      45 -68.5896
      46 -68.5706      47 -68.1242      48 -68.7393      49 -68.2174      50 -68.0966
      51 -68.3436      52 -68.3658      53 -68.4332      54 -68.4222      55 -68.6536
      56 -68.2853      57 -68.7319      58 -68.3610      59 -68.5463      60 -68.3086
```

The point-charge model gives +0.118 eV for the images. Beyond 5.30 Å the 37 far atoms' potentials differ from the model's by −0.088 V, with a scatter of 0.164 V. So E_corr = 0.118 − (−1)(−0.088) = +0.031 eV.

E_defect − E_perfect = −662.8013 − (−660.5279) = −2.273 eV.

With the second sampling of k the same atoms gave this.

```
   1 F= -.66282270E+03 E0= -.66282270E+03  d E =-.926462E-28
```

There the difference is −662.8227 − (−660.5775) = −2.245 eV. The error bar is √(0.028² + 0.164² + 0.001²), which is rounded to 0.17 eV.

Against the pure elements, with E_F = 0, E_f = −2.273 + (0.031) + (−3.274) − (−6.751) + (−1)(1.130) = 0.10 ± 0.17 eV. It becomes 0.10 + (−2.33) − (−4.89) = 2.66 eV when fixed by the rival phases.

##### Its transition levels

Its lowest states cross where E_F = (0.10 − (−2.88))/2 = 1.49 eV, from +1 to −1.

#### The Se-on-Br substitute, on site Br15

##### Charge 0

VASP printed this energy after each step of the relaxation, in eV, and then these last iterations.

```
   1 F= -.66055944E+03 E0= -.66055939E+03  d E =-.933246E-04  mag=     1.0014
   1 F= -.66087780E+03 E0= -.66087780E+03  d E =-.660878E+03  mag=     1.0000
   2 F= -.66094890E+03 E0= -.66094890E+03  d E =-.660949E+03  mag=     1.0000
   3 F= -.66098689E+03 E0= -.66098689E+03  d E =-.660987E+03  mag=     1.0000
   4 F= -.66100408E+03 E0= -.66100408E+03  d E =-.661004E+03  mag=     1.0000
   5 F= -.66101012E+03 E0= -.66101012E+03  d E =-.661010E+03  mag=     1.0000
   6 F= -.66101597E+03 E0= -.66101597E+03  d E =-.661016E+03  mag=     1.0000
   7 F= -.66102092E+03 E0= -.66102092E+03  d E =-.661021E+03  mag=     1.0000
   8 F= -.66102434E+03 E0= -.66102434E+03  d E =-.661024E+03  mag=     1.0000
   9 F= -.66102848E+03 E0= -.66102848E+03  d E =-.661028E+03  mag=     1.0000
  10 F= -.66103052E+03 E0= -.66103052E+03  d E =-.661031E+03  mag=     1.0000
  11 F= -.66103195E+03 E0= -.66103195E+03  d E =-.661032E+03  mag=     1.0000
   1 F= -.66103319E+03 E0= -.66103319E+03  d E =-.124519E-17  mag=     1.0000

       N       E                     dE             d eps       ncg     rms          rms(c)
...
DAV:   2    -0.661046440103E+03    0.20913E-01   -0.19630E-01  1376   0.219E+00    0.747E-01
DAV:   3    -0.661037686500E+03    0.87536E-02   -0.92752E-02  1264   0.273E+00    0.754E-01
DAV:   4    -0.661033271603E+03    0.44149E-02   -0.53166E-02  1360   0.245E+00    0.318E-01
DAV:   5    -0.661033218968E+03    0.52636E-04   -0.12481E-02  1464   0.825E-01    0.150E-01
DAV:   6    -0.661033292721E+03   -0.73754E-04   -0.40593E-03  1328   0.548E-01    0.123E-01
DAV:   7    -0.661033185517E+03    0.10720E-03   -0.67925E-04   712   0.197E-01
   1 F= -.66103319E+03 E0= -.66103319E+03  d E =-.124519E-17  mag=     1.0000

  free  energy   TOTEN  =      -661.03318552 eV
  energy  without entropy=     -661.03318552  energy(sigma->0) =     -661.03318552
```

It started from PET-MAD's structure, with the bonds round one or two ions bent to hold the extra charge, slightly shaken. In 13 steps F fell by 0.47 eV, E0 ended at −661.0332 eV, and the largest force ended at 0.027 eV/Å. The cell's moment is 1.00 μB. The relaxation and the second sampling of k took 49 min of wall time on 16 CPU cores.

Its atoms are Li 1 to 7, Na 8 to 15, Cu 16 to 23, Ga 24 to 30, Se 31 and Br 32 to 60. These are the relaxed atoms nearest to the defect, and any others that moved far or hold much spin, with the moments that VASP found in their spheres.

| Atom | From the defect (Å) | Offset x, y, z (Å) | Moved (Å) | Moment (μB) |
|---|---|---|---|---|
| Se31 (the defect's) | 0.00 | 0.00 0.00 0.00 | 0.25 | 0.07 |
| Cu23 | 2.38 | 1.29 −0.77 1.84 | 0.78 | 0.04 |
| Ga29 | 2.47 | −1.34 1.35 1.57 | 0.63 | 0.12 |
| Ga27 | 2.58 | −1.80 −1.77 0.50 | 0.35 | 0.00 |
| Li2 | 2.69 | −0.50 0.02 −2.64 | 0.10 | 0.00 |
| Na15 | 3.17 | 2.74 1.53 −0.47 | 0.01 | 0.00 |
| Li7 | 3.50 | 1.92 −2.85 −0.68 | 0.13 | 0.00 |
| Br55 | 3.62 | −0.59 −0.57 3.52 | 0.05 | 0.02 |
| Br34 | 3.70 | −2.57 −1.71 −2.05 | 0.03 | 0.00 |
| Br43 | 3.89 | 1.15 −1.95 −3.16 | 0.11 | 0.01 |
| Br37 | 3.91 | −3.79 0.68 0.69 | 0.10 | 0.06 |
| Br45 | 3.94 | 1.11 3.77 0.38 | 0.03 | 0.00 |
| Br57 | 4.03 | 3.01 0.98 2.51 | 0.12 | 0.00 |
| Br54 | 4.12 | 3.90 −1.09 −0.77 | 0.04 | 0.01 |
| Cu20 | 4.80 | −2.10 2.97 3.13 | 0.86 | 0.20 |

VASP's levels round the last filled one were these, in eV.

```
 spin component 1
 k-point     1 :       0.2300   -0.2720   -0.2500
  band No.  band energies     occupation
    221       1.3889      1.00000
    222       1.4125      1.00000
    223       1.5123      1.00000
    224       1.5199      1.00000
    225       1.6104      1.00000
    226       1.6819      1.00000
    227       3.7362      0.00000
    228       3.8974      0.00000
    229       4.3134      0.00000
    230       4.6213      0.00000
    231       4.7328      0.00000
    232       4.8342      0.00000
 spin component 2
 k-point     1 :       0.2300   -0.2720   -0.2500
  band No.  band energies     occupation
    220       1.4110      1.00000
    221       1.4375      1.00000
    222       1.4530      1.00000
    223       1.5760      1.00000
    224       1.6196      1.00000
    225       1.7159      1.00000
    226       1.9867      0.00000
    227       3.7470      0.00000
    228       3.9056      0.00000
    229       4.3476      0.00000
    230       4.6521      0.00000
    231       4.7561      0.00000
```

The mean potential at the atoms differs from the perfect cell's so that +0.031 eV is added to each, and the perfect cell's highest filled level, 1.933 eV, is taken away. The shares are from VASP's projections on the atoms.

| Spin | Band | Level (eV) | Filling | Atoms spanned | Largest shares |
|---|---|---|---|---|---|
| up | 226 | −0.22 | 1.00 | 16.3 | Cu16 15%, Cu17 10%, Cu20 7% |
| up | 227 | 1.83 | 0.00 | 11.9 | Ga26 16%, Ga30 15%, Cu21 12% |
| down | 225 | −0.19 | 1.00 | 9.9 | Cu17 23%, Cu16 15%, Cu22 10% |
| down | 226 | 0.09 | 0.00 | 9.2 | Cu20 24%, Ga29 14%, Cu17 11% |

The orbital that holds the hole, or part of it, spans 9.2 atoms and lies near the valence band's edge, so the hole has gone to the band. From this start the defect doesn't localise that carrier, so this isn't counted as a charge state of its own. The carrier is taken as free, which leaves out any weaker binding.

##### Charge −1

VASP printed this energy after each step of the relaxation, in eV, and then these last iterations.

```
   1 F= -.65801382E+03 E0= -.65801382E+03  d E =-.240770E-31
   1 F= -.65857587E+03 E0= -.65857587E+03  d E =-.658576E+03
   2 F= -.65870866E+03 E0= -.65870866E+03  d E =-.658709E+03
   3 F= -.65885043E+03 E0= -.65885043E+03  d E =-.658850E+03
   4 F= -.65887855E+03 E0= -.65887855E+03  d E =-.658879E+03
   5 F= -.65892661E+03 E0= -.65892661E+03  d E =-.658927E+03
   6 F= -.65897100E+03 E0= -.65897100E+03  d E =-.658971E+03
   7 F= -.65901112E+03 E0= -.65901112E+03  d E =-.659011E+03
   8 F= -.65903263E+03 E0= -.65903263E+03  d E =-.659033E+03
   9 F= -.65906040E+03 E0= -.65906040E+03  d E =-.659060E+03
  10 F= -.65907655E+03 E0= -.65907655E+03  d E =-.659077E+03
  11 F= -.65905228E+03 E0= -.65905228E+03  d E =-.659052E+03
  12 F= -.65908799E+03 E0= -.65908799E+03  d E =-.659088E+03
  13 F= -.65909108E+03 E0= -.65909108E+03  d E =-.659091E+03
  14 F= -.65909344E+03 E0= -.65909344E+03  d E =-.659093E+03
  15 F= -.65909532E+03 E0= -.65909532E+03  d E =-.659095E+03
  16 F= -.65909708E+03 E0= -.65909708E+03  d E =-.659097E+03
   1 F= -.65909764E+03 E0= -.65909764E+03  d E =-.140233E-21

       N       E                     dE             d eps       ncg     rms          rms(c)
DAV:   1    -0.659117426970E+03   -0.65912E+03   -0.15141E+00   496   0.273E+00    0.166E+00
DAV:   2    -0.659103981528E+03    0.13445E-01   -0.10432E-01   656   0.134E+00    0.536E-01
DAV:   3    -0.659097221328E+03    0.67602E-02   -0.26739E-02   600   0.485E-01    0.184E-01
DAV:   4    -0.659097510885E+03   -0.28956E-03   -0.11245E-02   688   0.473E-01    0.105E-01
DAV:   5    -0.659097628167E+03   -0.11728E-03   -0.19052E-03   616   0.378E-01    0.103E-01
DAV:   6    -0.659097636339E+03   -0.81719E-05   -0.32041E-04   328   0.141E-01
   1 F= -.65909764E+03 E0= -.65909764E+03  d E =-.140233E-21

  free  energy   TOTEN  =      -659.09763634 eV
  energy  without entropy=     -659.09763634  energy(sigma->0) =     -659.09763634
```

At this charge every ion could keep its nominal one. It started from the perfect crystal's positions, slightly shaken. In 18 steps F fell by 1.08 eV, E0 ended at −659.0976 eV, and the largest force ended at 0.018 eV/Å. Its electrons are even in number, and this run had no unpaired spins. The relaxation and the second sampling of k took 19 min of wall time on 16 CPU cores.

Its atoms are Li 1 to 7, Na 8 to 15, Cu 16 to 23, Ga 24 to 30, Se 31 and Br 32 to 60. These are the relaxed atoms nearest to the defect, and any others that moved far.

| Atom | From the defect (Å) | Offset x, y, z (Å) | Moved (Å) |
|---|---|---|---|
| Se31 (the defect's) | 0.00 | 0.00 0.00 0.00 | 0.16 |
| Cu23 | 2.38 | 1.21 −0.66 1.95 | 0.78 |
| Ga27 | 2.53 | −1.91 −1.53 0.63 | 0.18 |
| Ga29 | 2.53 | −1.22 1.67 1.45 | 0.58 |
| Li2 | 2.62 | −0.57 −0.08 −2.56 | 0.08 |
| Na15 | 3.19 | 2.73 1.60 −0.35 | 0.05 |
| Li7 | 3.34 | 1.81 −2.74 −0.61 | 0.05 |
| Br34 | 3.70 | −2.62 −1.69 −1.99 | 0.06 |
| Br55 | 3.73 | −0.58 −0.57 3.64 | 0.08 |
| Br43 | 3.86 | 1.10 −1.97 −3.13 | 0.02 |
| Br37 | 3.94 | −3.82 0.69 0.68 | 0.11 |
| Br54 | 4.01 | 3.80 −1.04 −0.73 | 0.03 |
| Br45 | 4.02 | 1.10 3.84 0.47 | 0.03 |
| Br57 | 4.07 | 2.97 1.04 2.58 | 0.11 |
| Cu20 | 4.84 | −2.09 2.99 3.17 | 0.91 |

VASP's levels round the last filled one were these, in eV.

```
 k-point     1 :       0.2300   -0.2720   -0.2500
  band No.  band energies     occupation
    221       1.5475      2.00000
    222       1.5770      2.00000
    223       1.6716      2.00000
    224       1.7499      2.00000
    225       1.8160      2.00000
    226       1.9680      2.00000
    227       3.8075      0.00000
    228       3.8479      0.00000
    229       4.2531      0.00000
    230       4.6054      0.00000
    231       4.7455      0.00000
    232       4.8592      0.00000
```

The mean potential at the atoms differs from the perfect cell's so that −0.002 eV is added to each, and the perfect cell's highest filled level, 1.933 eV, is taken away. The shares are from VASP's projections on the atoms.

| Band | Level (eV) | Filling | Atoms spanned | Largest shares |
|---|---|---|---|---|
| 226 | 0.03 | 1.00 | 6.6 | Cu17 28%, Cu16 20%, Cu20 14% |
| 227 | 1.87 | 0.00 | 11.6 | Ga30 19%, Cu21 11%, Cu18 11% |

VASP's potentials at the atoms were these, in eV.

```
       1 -30.4775       2 -30.4498       3 -30.2129       4 -30.4329       5 -30.1708
       6 -30.1696       7 -30.2552       8 -52.0977       9 -51.8943      10 -52.0043
      11 -52.2721      12 -52.0509      13 -52.2393      14 -51.9415      15 -52.3247
      16 -72.8515      17 -72.9850      18 -73.8146      19 -73.5167      20 -73.2639
      21 -74.3119      22 -73.0509      23 -73.1152      24 -72.9652      25 -72.7335
      26 -72.9866      27 -72.7785      28 -73.0311      29 -72.7896      30 -73.3278
      31 -60.2226      32 -68.2033      33 -68.7561      34 -68.4687      35 -68.6252
      36 -68.6105      37 -68.6582      38 -68.6349      39 -68.3756      40 -67.9938
      41 -68.2360      42 -68.5272      43 -68.2896      44 -68.3930      45 -68.5705
      46 -68.6492      47 -68.8934      48 -68.5663      49 -68.4259      50 -68.2007
      51 -68.0854      52 -68.5627      53 -68.3210      54 -68.4516      55 -68.5306
      56 -68.8602      57 -68.8554      58 -68.3893      59 -68.6061      60 -68.1679
```

The point-charge model gives +0.118 eV for the images. Beyond 5.30 Å the 31 far atoms' potentials differ from the model's by −0.018 V, with a scatter of 0.078 V. So E_corr = 0.118 − (−1)(−0.018) = +0.100 eV.

E_defect − E_perfect = −659.0976 − (−660.5279) = 1.430 eV.

With the second sampling of k the same atoms gave this.

```
   1 F= -.65915406E+03 E0= -.65915406E+03  d E =-.498634E-21
```

There the difference is −659.1541 − (−660.5775) = 1.423 eV. The error bar is √(0.007² + 0.078² + 0.001²), which is rounded to 0.08 eV.

Against the pure elements, with E_F = 0, E_f = 1.430 + (0.100) + (−13.062) − (−14.157) + (−1)(1.130) = 1.50 ± 0.08 eV. It becomes 1.50 + (−0.99) − (−1.05) = 1.55 eV when fixed by the rival phases.

##### Its transition levels

Only charge −1 counts as a state of its own, so no level is found.

#### The Zn-on-Li substitute, on site Li6

##### Charge +1

VASP printed this energy after each step of the relaxation, in eV, and then these last iterations.

```
   1 F= -.66662633E+03 E0= -.66662633E+03  d E =-.180853E-25
   1 F= -.66685346E+03 E0= -.66685346E+03  d E =-.666853E+03
   2 F= -.66691114E+03 E0= -.66691114E+03  d E =-.666911E+03
   3 F= -.66693852E+03 E0= -.66693852E+03  d E =-.666939E+03
   4 F= -.66696506E+03 E0= -.66696506E+03  d E =-.666965E+03
   5 F= -.66698275E+03 E0= -.66698275E+03  d E =-.666983E+03
   6 F= -.66699519E+03 E0= -.66699519E+03  d E =-.666995E+03
   7 F= -.66700660E+03 E0= -.66700660E+03  d E =-.667007E+03
   8 F= -.66701478E+03 E0= -.66701478E+03  d E =-.667015E+03
   9 F= -.66702549E+03 E0= -.66702549E+03  d E =-.667025E+03
  10 F= -.66703135E+03 E0= -.66703135E+03  d E =-.667031E+03
  11 F= -.66703447E+03 E0= -.66703447E+03  d E =-.667034E+03
  12 F= -.66703515E+03 E0= -.66703515E+03  d E =-.667035E+03
  13 F= -.66703732E+03 E0= -.66703732E+03  d E =-.667037E+03
  14 F= -.66703533E+03 E0= -.66703533E+03  d E =-.667035E+03
  15 F= -.66703917E+03 E0= -.66703917E+03  d E =-.667039E+03
  16 F= -.66704032E+03 E0= -.66704032E+03  d E =-.667040E+03
  17 F= -.66704193E+03 E0= -.66704193E+03  d E =-.667042E+03
   1 F= -.66704194E+03 E0= -.66704194E+03  d E =-.126992E-37

       N       E                     dE             d eps       ncg     rms          rms(c)
...
DAV:   4    -0.667040215607E+03   -0.87052E-03   -0.17053E-01   752   0.270E+00    0.466E-01
DAV:   5    -0.667042678716E+03   -0.24631E-02   -0.40022E-02   728   0.150E+00    0.409E-01
DAV:   6    -0.667042471329E+03    0.20739E-03   -0.46147E-03   664   0.703E-01    0.259E-01
DAV:   7    -0.667041941150E+03    0.53018E-03   -0.29415E-03   608   0.480E-01    0.742E-02
DAV:   8    -0.667041980977E+03   -0.39827E-04   -0.16878E-03   616   0.256E-01    0.759E-02
DAV:   9    -0.667041944135E+03    0.36842E-04   -0.15516E-04   296   0.807E-02
   1 F= -.66704194E+03 E0= -.66704194E+03  d E =-.126992E-37

  free  energy   TOTEN  =      -667.04194414 eV
  energy  without entropy=     -667.04194414  energy(sigma->0) =     -667.04194414
```

At this charge every ion could keep its nominal one. It started from the perfect crystal's positions, slightly shaken. In 19 steps F fell by 0.42 eV, E0 ended at −667.0419 eV, and the largest force ended at 0.048 eV/Å. Its electrons are even in number, and this run had no unpaired spins. The relaxation and the second sampling of k took 19 min of wall time on 16 CPU cores.

Its atoms are Li 1 to 6, Na 7 to 14, Cu 15 to 22, Zn 23, Ga 24 to 30 and Br 31 to 60. These are the relaxed atoms nearest to the defect, and any others that moved far.

| Atom | From the defect (Å) | Offset x, y, z (Å) | Moved (Å) |
|---|---|---|---|
| Zn23 (the defect's) | 0.00 | 0.00 0.00 0.00 | 0.30 |
| Br53 | 2.39 | 1.76 −1.60 −0.24 | 0.24 |
| Br43 | 2.43 | −0.81 1.97 1.15 | 0.22 |
| Br40 | 2.45 | −0.34 0.64 −2.34 | 0.06 |
| Br44 | 2.53 | −1.90 −1.52 0.71 | 0.03 |
| Br52 | 3.53 | 2.82 2.13 0.00 | 0.12 |
| Na11 | 3.56 | −2.75 −0.98 −2.04 | 0.08 |
| Br56 | 3.60 | 0.90 −0.44 3.46 | 0.06 |
| Li4 | 3.71 | 1.34 −1.69 −3.02 | 0.12 |
| Cu21 | 3.72 | −0.96 −1.92 3.04 | 0.11 |
| Na8 | 3.80 | −1.82 3.07 −1.30 | 0.03 |
| Na14 | 3.84 | −0.26 −3.83 −0.13 | 0.06 |
| Na12 | 4.01 | −3.39 0.89 1.95 | 0.10 |
| Li1 | 4.24 | 4.16 −0.11 −0.78 | 0.11 |
| Li3 | 4.31 | 2.09 2.68 −2.65 | 0.43 |
| Cu15 | 5.68 | 3.65 −4.15 −1.29 | 0.56 |

VASP's levels round the last filled one were these, in eV.

```
 k-point     1 :       0.2300   -0.2720   -0.2500
  band No.  band energies     occupation
    226       1.5089      2.00000
    227       1.5430      2.00000
    228       1.6020      2.00000
    229       1.7233      2.00000
    230       1.7750      2.00000
    231       1.9529      2.00000
    232       3.8030      0.00000
    233       3.8916      0.00000
    234       4.3163      0.00000
    235       4.4613      0.00000
    236       4.6715      0.00000
    237       4.8067      0.00000
```

The mean potential at the atoms differs from the perfect cell's so that −0.012 eV is added to each, and the perfect cell's highest filled level, 1.933 eV, is taken away. The shares are from VASP's projections on the atoms.

| Band | Level (eV) | Filling | Atoms spanned | Largest shares |
|---|---|---|---|---|
| 231 | 0.01 | 1.00 | 4.1 | Cu16 39%, Cu15 28%, Br36 6% |
| 232 | 1.86 | 0.00 | 12.9 | Ga30 14%, Cu17 12%, Ga27 11% |

VASP's potentials at the atoms were these, in eV.

```
       1 -30.3634       2 -30.4290       3 -30.1714       4 -30.4981       5 -30.1025
       6 -30.0324       7 -51.9099       8 -51.8463       9 -51.8210      10 -52.1312
      11 -51.9365      12 -52.2033      13 -51.7492      14 -52.2958      15 -72.8863
      16 -72.9217      17 -73.8409      18 -73.3631      19 -73.4694      20 -74.2823
      21 -73.0831      22 -73.0485      23 -43.2007      24 -72.7826      25 -72.6408
      26 -72.8563      27 -72.9448      28 -73.0043      29 -72.8698      30 -73.2109
      31 -68.0826      32 -68.6522      33 -68.5380      34 -68.5962      35 -68.6860
      36 -68.6964      37 -68.5791      38 -68.4559      39 -68.0733      40 -68.6471
      41 -68.4886      42 -68.2578      43 -68.9975      44 -69.0039      45 -68.5394
      46 -68.6481      47 -68.7814      48 -68.7254      49 -68.3077      50 -68.2321
      51 -67.9807      52 -68.4349      53 -68.6926      54 -68.3762      55 -68.7000
      56 -68.7480      57 -68.8907      58 -68.2669      59 -68.5414      60 -68.0110
```

The point-charge model gives +0.118 eV for the images. Beyond 5.30 Å the 35 far atoms' potentials differ from the model's by −0.025 V, with a scatter of 0.054 V. So E_corr = 0.118 − (+1)(−0.025) = +0.144 eV.

E_defect − E_perfect = −667.0419 − (−660.5279) = −6.514 eV.

With the second sampling of k the same atoms gave this.

```
   1 F= -.66707688E+03 E0= -.66707688E+03  d E =-.123232E-36
```

There the difference is −667.0769 − (−660.5775) = −6.499 eV. The error bar is √(0.015² + 0.054² + 0.001²), which is rounded to 0.06 eV.

Against the pure elements, with E_F = 0, E_f = −6.514 + (0.144) + (−2.320) − (−8.558) + (+1)(1.130) = 1.00 ± 0.06 eV. It becomes 1.00 + (−2.18) − (−1.04) = −0.15 eV when fixed by the rival phases.

##### Charge 0

VASP printed this energy after each step of the relaxation, in eV, and then these last iterations.

```
   1 F= -.66310621E+03 E0= -.66310568E+03  d E =-.105970E-02  mag=     1.0003
   1 F= -.66334470E+03 E0= -.66334470E+03  d E =-.663345E+03  mag=     1.0000
   2 F= -.66299216E+03 E0= -.66299216E+03  d E =-.662992E+03  mag=     1.0000
   3 F= -.66349926E+03 E0= -.66349926E+03  d E =-.663499E+03  mag=     1.0000
   4 F= -.66352826E+03 E0= -.66352826E+03  d E =-.663528E+03  mag=     1.0000
   5 F= -.66354988E+03 E0= -.66354988E+03  d E =-.663550E+03  mag=     1.0000
   6 F= -.66357145E+03 E0= -.66357145E+03  d E =-.663571E+03  mag=     1.0000
   7 F= -.66359068E+03 E0= -.66359068E+03  d E =-.663591E+03  mag=     1.0000
   8 F= -.66361388E+03 E0= -.66361388E+03  d E =-.663614E+03  mag=     1.0000
   9 F= -.66363237E+03 E0= -.66363237E+03  d E =-.663632E+03  mag=     1.0000
  10 F= -.66365992E+03 E0= -.66365992E+03  d E =-.663660E+03  mag=     1.0000
  11 F= -.66368500E+03 E0= -.66368500E+03  d E =-.663685E+03  mag=     1.0000
  12 F= -.66369736E+03 E0= -.66369736E+03  d E =-.663697E+03  mag=     1.0000
  13 F= -.66370195E+03 E0= -.66370195E+03  d E =-.663702E+03  mag=     1.0000
  14 F= -.66372469E+03 E0= -.66372469E+03  d E =-.663725E+03  mag=     1.0000
  15 F= -.66373990E+03 E0= -.66373990E+03  d E =-.663740E+03  mag=     1.0000
  16 F= -.66375362E+03 E0= -.66375362E+03  d E =-.663754E+03  mag=     1.0000
  17 F= -.66377306E+03 E0= -.66377306E+03  d E =-.663773E+03  mag=     1.0000
  18 F= -.66379585E+03 E0= -.66379585E+03  d E =-.663796E+03  mag=     1.0000
  19 F= -.66382007E+03 E0= -.66382007E+03  d E =-.663820E+03  mag=     1.0000
  20 F= -.66384526E+03 E0= -.66384526E+03  d E =-.663845E+03  mag=     1.0000
  21 F= -.66385857E+03 E0= -.66385857E+03  d E =-.663859E+03  mag=     1.0000
  22 F= -.66386972E+03 E0= -.66386972E+03  d E =-.663870E+03  mag=     1.0000
  23 F= -.66387000E+03 E0= -.66387000E+03  d E =-.663870E+03  mag=     1.0000
  24 F= -.66388525E+03 E0= -.66388525E+03  d E =-.663885E+03  mag=     1.0000
  25 F= -.66389200E+03 E0= -.66389200E+03  d E =-.663892E+03  mag=     1.0000
  26 F= -.66389986E+03 E0= -.66389986E+03  d E =-.663900E+03  mag=     1.0000
  27 F= -.66391426E+03 E0= -.66391426E+03  d E =-.663914E+03  mag=     1.0000
  28 F= -.66393740E+03 E0= -.66393740E+03  d E =-.663937E+03  mag=     1.0000
  29 F= -.66396434E+03 E0= -.66396434E+03  d E =-.663964E+03  mag=     1.0000
  30 F= -.66397438E+03 E0= -.66397438E+03  d E =-.663974E+03  mag=     1.0000
  31 F= -.66397685E+03 E0= -.66397685E+03  d E =-.663977E+03  mag=     1.0000
  32 F= -.66398648E+03 E0= -.66398648E+03  d E =-.663986E+03  mag=     1.0000
  33 F= -.66398898E+03 E0= -.66398898E+03  d E =-.663989E+03  mag=     1.0000
  34 F= -.66399183E+03 E0= -.66399183E+03  d E =-.663992E+03  mag=     1.0000
  35 F= -.66399396E+03 E0= -.66399396E+03  d E =-.663994E+03  mag=     1.0000
  36 F= -.66399112E+03 E0= -.66399112E+03  d E =-.663991E+03  mag=     1.0000
  37 F= -.66399488E+03 E0= -.66399488E+03  d E =-.663995E+03  mag=     1.0000
  38 F= -.66399581E+03 E0= -.66399581E+03  d E =-.663996E+03  mag=     1.0000
   1 F= -.66399683E+03 E0= -.66399683E+03  d E =-.225999E-27  mag=     1.0000

       N       E                     dE             d eps       ncg     rms          rms(c)
DAV:   1    -0.664036590663E+03   -0.66404E+03   -0.34583E+00  1072   0.437E+00    0.242E+00
DAV:   2    -0.664009907579E+03    0.26683E-01   -0.22242E-01  1400   0.212E+00    0.784E-01
DAV:   3    -0.663996520178E+03    0.13387E-01   -0.52330E-02  1344   0.829E-01    0.292E-01
DAV:   4    -0.663996669589E+03   -0.14941E-03   -0.25312E-02  1544   0.103E+00    0.180E-01
DAV:   5    -0.663996892207E+03   -0.22262E-03   -0.65868E-03  1368   0.724E-01    0.169E-01
DAV:   6    -0.663996830522E+03    0.61685E-04   -0.64537E-04   864   0.246E-01
   1 F= -.66399683E+03 E0= -.66399683E+03  d E =-.225999E-27  mag=     1.0000

  free  energy   TOTEN  =      -663.99683052 eV
  energy  without entropy=     -663.99683052  energy(sigma->0) =     -663.99683052
```

It has 1 electron more than the nominal charges would give. It started from PET-MAD's structure, with the bonds round one or two ions bent to hold the extra charge, slightly shaken. In 40 steps F fell by 0.89 eV, E0 ended at −663.9968 eV, and the largest force ended at 0.040 eV/Å. The cell's moment is 1.00 μB. The relaxation and the second sampling of k took 49 min of wall time on 16 CPU cores.

Its atoms are Li 1 to 6, Na 7 to 14, Cu 15 to 22, Zn 23, Ga 24 to 30 and Br 31 to 60. These are the relaxed atoms nearest to the defect, and any others that moved far or hold much spin, with the moments that VASP found in their spheres.

| Atom | From the defect (Å) | Offset x, y, z (Å) | Moved (Å) | Moment (μB) |
|---|---|---|---|---|
| Zn23 (the defect's) | 0.00 | 0.00 0.00 0.00 | 0.20 | 0.00 |
| Br53 | 2.41 | 1.64 −1.72 −0.38 | 0.09 | 0.00 |
| Br43 | 2.47 | −1.02 1.94 1.13 | 0.21 | 0.01 |
| Br40 | 2.48 | −0.48 0.62 −2.35 | 0.02 | 0.00 |
| Br44 | 2.56 | −1.98 −1.50 0.64 | 0.17 | 0.00 |
| Br52 | 3.19 | 2.53 1.94 −0.12 | 0.13 | 0.00 |
| Br56 | 3.37 | 0.84 −0.57 3.21 | 0.29 | 0.01 |
| Na11 | 3.68 | −2.89 −1.01 −2.04 | 0.03 | 0.00 |
| Li4 | 3.70 | 1.08 −1.84 −3.02 | 0.15 | 0.00 |
| Cu21 | 3.74 | −1.13 −1.91 3.01 | 0.15 | 0.01 |
| Na8 | 3.84 | −1.95 3.03 −1.34 | 0.09 | 0.00 |
| Na14 | 3.89 | −0.34 −3.88 −0.08 | 0.17 | 0.00 |
| Li1 | 4.08 | 4.01 −0.19 −0.71 | 0.15 | 0.00 |
| Cu17 | 4.10 | 0.44 3.08 2.67 | 0.60 | 0.05 |
| Ga26 | 4.15 | 2.55 1.66 2.82 | 0.68 | 0.12 |
| Li3 | 4.19 | 1.90 2.66 −2.63 | 0.44 | 0.00 |
| Ga30 | 5.79 | −0.18 2.79 5.07 | 1.21 | 0.11 |
| Ga29 | 5.88 | −4.56 −3.29 1.73 | 0.47 | 0.01 |
| Cu15 | 5.97 | 3.64 −4.55 −1.30 | 0.96 | 0.00 |
| Cu16 | 6.51 | −3.72 4.97 1.98 | 1.25 | 0.01 |
| Br34 | 6.52 | 5.11 3.29 2.35 | 0.32 | 0.00 |
| Cu19 | 6.75 | 5.21 −2.01 3.80 | 0.34 | 0.00 |

These pairs are much closer than any of their kind in the perfect crystal: Ga–Ga at 2.92 Å.

VASP's levels round the last filled one were these, in eV.

```
 spin component 1
 k-point     1 :       0.2300   -0.2720   -0.2500
  band No.  band energies     occupation
    227       1.5040      1.00000
    228       1.5606      1.00000
    229       1.6431      1.00000
    230       1.8025      1.00000
    231       1.8265      1.00000
    232       2.8017      1.00000
    233       3.7402      0.00000
    234       3.9932      0.00000
    235       4.2259      0.00000
    236       4.4189      0.00000
    237       4.5297      0.00000
    238       4.6093      0.00000
 spin component 2
 k-point     1 :       0.2300   -0.2720   -0.2500
  band No.  band energies     occupation
    226       1.4885      1.00000
    227       1.5182      1.00000
    228       1.5679      1.00000
    229       1.6629      1.00000
    230       1.8070      1.00000
    231       1.8379      1.00000
    232       3.1916      0.00000
    233       3.8198      0.00000
    234       4.0740      0.00000
    235       4.3447      0.00000
    236       4.4661      0.00000
    237       4.5937      0.00000
```

The mean potential at the atoms differs from the perfect cell's so that −0.004 eV is added to each, and the perfect cell's highest filled level, 1.933 eV, is taken away. The shares are from VASP's projections on the atoms.

| Spin | Band | Level (eV) | Filling | Atoms spanned | Largest shares |
|---|---|---|---|---|---|
| up | 232 | 0.86 | 1.00 | 12.8 | Ga30 14%, Ga26 13%, Ga24 11% |
| up | 233 | 1.80 | 0.00 | 15.4 | Ga28 14%, Cu17 9%, Ga24 9% |
| down | 231 | −0.10 | 1.00 | 5.5 | Cu21 33%, Cu16 22%, Cu22 13% |
| down | 232 | 1.25 | 0.00 | 12.7 | Ga30 14%, Ga26 13%, Ga24 11% |

E_defect − E_perfect = −663.9968 − (−660.5279) = −3.469 eV.

With the second sampling of k the same atoms gave this.

```
   1 F= -.66401224E+03 E0= -.66401224E+03  d E =-.252006E-27  mag=     1.0000
```

There the difference is −664.0122 − (−660.5775) = −3.435 eV. The error bar is √(0.034² + 0.001²), which is rounded to 0.04 eV.

Against the pure elements, with E_F = 0, E_f = −3.469 + (−2.320) − (−8.558) = 2.77 ± 0.04 eV. It becomes 2.77 + (−2.18) − (−1.04) = 1.62 eV when fixed by the rival phases.

##### Charge −1

VASP printed this energy after each step of the relaxation, in eV, and then these last iterations.

```
   1 F= -.66077021E+03 E0= -.66077021E+03  d E =-.280964E-22
   1 F= -.66095029E+03 E0= -.66095029E+03  d E =-.660950E+03
   2 F= -.66100827E+03 E0= -.66100827E+03  d E =-.661008E+03
   3 F= -.66105049E+03 E0= -.66105049E+03  d E =-.661050E+03
   4 F= -.66108429E+03 E0= -.66108429E+03  d E =-.661084E+03
   5 F= -.66111185E+03 E0= -.66111185E+03  d E =-.661112E+03
   6 F= -.66112920E+03 E0= -.66112920E+03  d E =-.661129E+03
   7 F= -.66113515E+03 E0= -.66113515E+03  d E =-.661135E+03
   8 F= -.66114381E+03 E0= -.66114381E+03  d E =-.661144E+03
   9 F= -.66115027E+03 E0= -.66115027E+03  d E =-.661150E+03
  10 F= -.66115387E+03 E0= -.66115387E+03  d E =-.661154E+03
  11 F= -.66115232E+03 E0= -.66115232E+03  d E =-.661152E+03
  12 F= -.66115586E+03 E0= -.66115586E+03  d E =-.661156E+03
  13 F= -.66115823E+03 E0= -.66115823E+03  d E =-.661158E+03
  14 F= -.66116192E+03 E0= -.66116192E+03  d E =-.661162E+03
  15 F= -.66116093E+03 E0= -.66116093E+03  d E =-.661161E+03
  16 F= -.66116439E+03 E0= -.66116439E+03  d E =-.661164E+03
  17 F= -.66116613E+03 E0= -.66116613E+03  d E =-.661166E+03
  18 F= -.66116778E+03 E0= -.66116778E+03  d E =-.661168E+03
   1 F= -.66116933E+03 E0= -.66116933E+03  d E =-.995645E-20

       N       E                     dE             d eps       ncg     rms          rms(c)
DAV:   1    -0.661220042566E+03   -0.66122E+03   -0.45519E+00   536   0.488E+00    0.272E+00
DAV:   2    -0.661183717003E+03    0.36326E-01   -0.30113E-01   692   0.235E+00    0.899E-01
DAV:   3    -0.661168155244E+03    0.15562E-01   -0.75521E-02   656   0.899E-01    0.335E-01
DAV:   4    -0.661169261635E+03   -0.11064E-02   -0.30610E-02   760   0.110E+00    0.224E-01
DAV:   5    -0.661169351060E+03   -0.89425E-04   -0.64906E-03   688   0.802E-01    0.183E-01
DAV:   6    -0.661169326806E+03    0.24254E-04   -0.57983E-04   384   0.186E-01
   1 F= -.66116933E+03 E0= -.66116933E+03  d E =-.995645E-20

  free  energy   TOTEN  =      -661.16932681 eV
  energy  without entropy=     -661.16932681  energy(sigma->0) =     -661.16932681
```

It has 2 electrons more than the nominal charges would give. It started from the neutral state's atoms. In 20 steps F fell by 0.40 eV, E0 ended at −661.1693 eV, and the largest force ended at 0.032 eV/Å. Its electrons are even in number, and this run had no unpaired spins. The relaxation and the second sampling of k took 22 min of wall time on 16 CPU cores.

Its atoms are Li 1 to 6, Na 7 to 14, Cu 15 to 22, Zn 23, Ga 24 to 30 and Br 31 to 60. These are the relaxed atoms nearest to the defect, and any others that moved far.

| Atom | From the defect (Å) | Offset x, y, z (Å) | Moved (Å) |
|---|---|---|---|
| Zn23 (the defect's) | 0.00 | 0.00 0.00 0.00 | 0.19 |
| Br53 | 2.41 | 1.60 −1.76 −0.40 | 0.10 |
| Br40 | 2.48 | −0.55 0.61 −2.34 | 0.03 |
| Br43 | 2.48 | −1.08 1.94 1.10 | 0.21 |
| Br44 | 2.57 | −2.00 −1.49 0.66 | 0.23 |
| Br52 | 3.06 | 2.41 1.89 −0.06 | 0.13 |
| Br56 | 3.33 | 0.79 −0.58 3.18 | 0.31 |
| Li4 | 3.71 | 1.11 −1.83 −3.03 | 0.18 |
| Na11 | 3.77 | −2.99 −1.03 −2.04 | 0.05 |
| Cu21 | 3.78 | −1.20 −1.93 3.02 | 0.17 |
| Na8 | 3.88 | −2.00 3.02 −1.38 | 0.13 |
| Na14 | 3.92 | −0.41 −3.89 −0.09 | 0.17 |
| Li1 | 4.02 | 3.95 −0.20 −0.72 | 0.16 |
| Cu17 | 4.06 | 0.31 2.90 2.82 | 0.69 |
| Li3 | 4.14 | 1.81 2.58 −2.68 | 0.40 |
| Ga26 | 4.16 | 2.55 1.60 2.87 | 0.66 |
| Ga27 | 5.08 | 0.93 4.81 1.35 | 0.49 |
| Br32 | 5.92 | −5.22 −2.57 −1.10 | 0.82 |
| Ga29 | 5.99 | −4.73 −3.34 1.53 | 0.65 |
| Cu15 | 6.05 | 3.76 −4.53 −1.39 | 1.03 |
| Ga30 | 6.09 | −0.25 3.14 5.21 | 1.62 |
| Br46 | 6.25 | −2.04 4.83 3.40 | 0.31 |
| Ga24 | 6.33 | 4.34 −2.24 −4.02 | 0.49 |
| Br34 | 6.46 | 5.05 3.32 2.28 | 0.31 |

These pairs are much closer than any of their kind in the perfect crystal: Ga–Ga at 2.81 Å.

VASP's levels round the last filled one were these, in eV.

```
 k-point     1 :       0.2300   -0.2720   -0.2500
  band No.  band energies     occupation
    227       1.5136      2.00000
    228       1.5574      2.00000
    229       1.6783      2.00000
    230       1.7611      2.00000
    231       1.8145      2.00000
    232       2.5695      2.00000
    233       3.5660      0.00000
    234       3.9591      0.00000
    235       4.2639      0.00000
    236       4.4094      0.00000
    237       4.5417      0.00000
    238       4.7028      0.00000
```

The mean potential at the atoms differs from the perfect cell's so that −0.026 eV is added to each, and the perfect cell's highest filled level, 1.933 eV, is taken away. The shares are from VASP's projections on the atoms.

| Band | Level (eV) | Filling | Atoms spanned | Largest shares |
|---|---|---|---|---|
| 232 | 0.61 | 1.00 | 10.9 | Ga24 18%, Cu18 17%, Ga30 11% |
| 233 | 1.61 | 0.00 | 15.3 | Cu17 11%, Ga26 11%, Ga27 10% |

VASP's potentials at the atoms were these, in eV.

```
       1 -30.3569       2 -30.2506       3 -30.2124       4 -30.5366       5 -30.2833
       6 -30.3703       7 -51.9612       8 -52.0624       9 -51.9351      10 -52.2083
      11 -52.0213      12 -52.1344      13 -51.8796      14 -52.4241      15 -72.8827
      16 -73.1604      17 -74.1484      18 -73.6329      19 -73.4612      20 -74.2856
      21 -72.9838      22 -73.3058      23 -43.3319      24 -72.2202      25 -72.7849
      26 -72.8113      27 -72.9570      28 -73.1189      29 -72.6496      30 -72.4965
      31 -68.2358      32 -68.5559      33 -68.3802      34 -68.7013      35 -68.4799
      36 -68.5149      37 -68.6909      38 -68.4550      39 -68.0627      40 -68.7213
      41 -68.5997      42 -68.4011      43 -69.2029      44 -68.9396      45 -68.6166
      46 -68.3879      47 -67.7806      48 -68.6468      49 -68.1934      50 -68.3556
      51 -68.1183      52 -68.3701      53 -68.7846      54 -68.4989      55 -68.7258
      56 -68.2356      57 -68.7947      58 -68.0900      59 -68.2911      60 -68.0941
```

The point-charge model gives +0.118 eV for the images. Beyond 5.30 Å the 36 far atoms' potentials differ from the model's by −0.127 V, with a scatter of 0.277 V. So E_corr = 0.118 − (−1)(−0.127) = −0.008 eV.

E_defect − E_perfect = −661.1693 − (−660.5279) = −0.641 eV.

With the second sampling of k the same atoms gave this.

```
   1 F= -.66117117E+03 E0= -.66117117E+03  d E =-.476279E-25
```

There the difference is −661.1712 − (−660.5775) = −0.594 eV. The error bar is √(0.048² + 0.277² + 0.002²), which is rounded to 0.28 eV.

Against the pure elements, with E_F = 0, E_f = −0.641 + (−0.008) + (−2.320) − (−8.558) + (−1)(1.130) = 4.46 ± 0.28 eV. It becomes 4.46 + (−2.18) − (−1.04) = 3.31 eV when fixed by the rival phases.

##### Its transition levels

Its lowest states cross where E_F = (4.46 − (1.00))/2 = 1.73 eV, from +1 to −1.

#### The Zn-on-Cu substitute, on site Cu1

##### Charge +1

VASP printed this energy after each step of the relaxation, in eV, and then these last iterations.

```
   1 F= -.66143389E+03 E0= -.66143389E+03  d E =-.340701E-25
   1 F= -.66164258E+03 E0= -.66164258E+03  d E =-.661643E+03
   2 F= -.66169755E+03 E0= -.66169755E+03  d E =-.661698E+03
   3 F= -.66171518E+03 E0= -.66171518E+03  d E =-.661715E+03
   4 F= -.66172392E+03 E0= -.66172392E+03  d E =-.661724E+03
   5 F= -.66173035E+03 E0= -.66173035E+03  d E =-.661730E+03
   6 F= -.66173445E+03 E0= -.66173445E+03  d E =-.661734E+03
   7 F= -.66173713E+03 E0= -.66173713E+03  d E =-.661737E+03
   8 F= -.66173734E+03 E0= -.66173734E+03  d E =-.661737E+03
   9 F= -.66173947E+03 E0= -.66173947E+03  d E =-.661739E+03
  10 F= -.66174009E+03 E0= -.66174009E+03  d E =-.661740E+03
   1 F= -.66174105E+03 E0= -.66174105E+03  d E =-.300051E-31

       N       E                     dE             d eps       ncg     rms          rms(c)
DAV:   1    -0.661766791057E+03   -0.66177E+03   -0.24208E+00   520   0.355E+00    0.201E+00
DAV:   2    -0.661749564899E+03    0.17226E-01   -0.14812E-01   696   0.190E+00    0.668E-01
DAV:   3    -0.661740755161E+03    0.88097E-02   -0.35814E-02   648   0.930E-01    0.254E-01
DAV:   4    -0.661740937806E+03   -0.18264E-03   -0.18470E-02   728   0.106E+00    0.167E-01
DAV:   5    -0.661741069423E+03   -0.13162E-03   -0.44215E-03   680   0.597E-01    0.134E-01
DAV:   6    -0.661741054396E+03    0.15027E-04   -0.57861E-04   400   0.181E-01
   1 F= -.66174105E+03 E0= -.66174105E+03  d E =-.300051E-31

  free  energy   TOTEN  =      -661.74105440 eV
  energy  without entropy=     -661.74105440  energy(sigma->0) =     -661.74105440
```

At this charge every ion could keep its nominal one. It started from the perfect crystal's positions, slightly shaken. In 12 steps F fell by 0.31 eV, E0 ended at −661.7410 eV, and the largest force ended at 0.029 eV/Å. Its electrons are even in number, and this run had no unpaired spins. The relaxation and the second sampling of k took 15 min of wall time on 16 CPU cores.

Its atoms are Li 1 to 7, Na 8 to 15, Cu 16 to 22, Zn 23, Ga 24 to 30 and Br 31 to 60. These are the relaxed atoms nearest to the defect, and any others that moved far.

| Atom | From the defect (Å) | Offset x, y, z (Å) | Moved (Å) |
|---|---|---|---|
| Zn23 (the defect's) | 0.00 | 0.00 0.00 0.00 | 0.05 |
| Br36 | 2.37 | 0.36 −0.98 2.13 | 0.13 |
| Br50 | 2.37 | −0.92 −0.65 −2.09 | 0.08 |
| Br32 | 2.45 | 2.09 1.11 −0.64 | 0.11 |
| Br53 | 2.49 | −1.57 1.82 0.66 | 0.10 |
| Li1 | 3.68 | 0.82 3.58 0.33 | 0.14 |
| Li4 | 3.70 | −2.29 2.20 −1.91 | 0.25 |
| Br33 | 3.74 | 1.61 −3.33 −0.57 | 0.02 |
| Br54 | 3.78 | −2.56 −2.71 0.64 | 0.05 |
| Na15 | 3.97 | −3.82 −0.15 1.06 | 0.17 |
| Ga24 | 4.05 | 1.37 1.75 −3.38 | 0.14 |
| Cu16 | 4.09 | −1.85 −2.25 2.88 | 0.25 |
| Li2 | 4.33 | 3.76 −1.78 −1.18 | 0.05 |
| Ga29 | 4.41 | 2.87 0.24 3.33 | 0.03 |

VASP's levels round the last filled one were these, in eV.

```
 k-point     1 :       0.2300   -0.2720   -0.2500
  band No.  band energies     occupation
    221       1.3944      2.00000
    222       1.4253      2.00000
    223       1.4802      2.00000
    224       1.5133      2.00000
    225       1.6937      2.00000
    226       1.7900      2.00000
    227       3.7489      0.00000
    228       3.8607      0.00000
    229       4.2382      0.00000
    230       4.4720      0.00000
    231       4.6754      0.00000
    232       4.7339      0.00000
```

The mean potential at the atoms differs from the perfect cell's so that +0.014 eV is added to each, and the perfect cell's highest filled level, 1.933 eV, is taken away. The shares are from VASP's projections on the atoms.

| Band | Level (eV) | Filling | Atoms spanned | Largest shares |
|---|---|---|---|---|
| 226 | −0.13 | 1.00 | 2.9 | Cu16 57%, Cu21 11%, Br46 4% |
| 227 | 1.83 | 0.00 | 12.1 | Ga30 16%, Ga26 12%, Cu20 12% |

VASP's potentials at the atoms were these, in eV.

```
       1 -30.4416       2 -30.4500       3 -30.1752       4 -30.3842       5 -30.2372
       6 -30.3030       7 -30.1848       8 -51.9706       9 -51.7234      10 -51.8765
      11 -52.1479      12 -51.9886      13 -52.0652      14 -51.7483      15 -52.2304
      16 -72.9866      17 -73.8764      18 -73.5477      19 -73.4939      20 -74.3111
      21 -73.0861      22 -73.1209      23 -43.1528      24 -72.9281      25 -72.6682
      26 -72.9415      27 -72.9729      28 -73.0300      29 -72.9593      30 -73.2721
      31 -68.1174      32 -68.9118      33 -68.5365      34 -68.7014      35 -68.7558
      36 -68.8543      37 -68.6962      38 -68.4907      39 -68.0551      40 -68.2357
      41 -68.4974      42 -68.2211      43 -68.3026      44 -68.5074      45 -68.5902
      46 -68.7584      47 -68.8577      48 -68.7634      49 -68.4122      50 -68.5842
      51 -68.0143      52 -68.5689      53 -68.7154      54 -68.4120      55 -68.6807
      56 -68.8478      57 -68.9300      58 -68.3595      59 -68.5880      60 -68.0948
```

The point-charge model gives +0.118 eV for the images. Beyond 5.30 Å the 34 far atoms' potentials differ from the model's by +0.018 V, with a scatter of 0.042 V. So E_corr = 0.118 − (+1)(0.018) = +0.100 eV.

E_defect − E_perfect = −661.7410 − (−660.5279) = −1.213 eV.

With the second sampling of k the same atoms gave this.

```
   1 F= -.66179232E+03 E0= -.66179232E+03  d E =-.944806E-29
```

There the difference is −661.7923 − (−660.5775) = −1.215 eV. The error bar is √(0.002² + 0.042² + 0.003²), which is rounded to 0.04 eV.

Against the pure elements, with E_F = 0, E_f = −1.213 + (0.100) + (−10.538) − (−8.558) + (+1)(1.130) = −1.96 ± 0.04 eV. It becomes −1.96 + (0.14) − (−1.04) = −0.78 eV when fixed by the rival phases.

##### Charge 0

VASP printed this energy after each step of the relaxation, in eV, and then these last iterations.

```
   1 F= -.65774960E+03 E0= -.65774960E+03  d E =-.147065E-07  mag=     1.0001
   1 F= -.65824221E+03 E0= -.65824221E+03  d E =-.658242E+03  mag=     1.0000
   2 F= -.65832820E+03 E0= -.65832820E+03  d E =-.658328E+03  mag=     0.9995
   3 F= -.65837442E+03 E0= -.65837442E+03  d E =-.658374E+03  mag=     1.0007
   4 F= -.65840905E+03 E0= -.65840905E+03  d E =-.658409E+03  mag=     0.9993
   5 F= -.65844085E+03 E0= -.65844085E+03  d E =-.658441E+03  mag=     1.0000
   6 F= -.65847363E+03 E0= -.65847363E+03  d E =-.658474E+03  mag=     0.9998
   7 F= -.65850871E+03 E0= -.65850871E+03  d E =-.658509E+03  mag=     1.0000
   8 F= -.65854834E+03 E0= -.65854834E+03  d E =-.658548E+03  mag=     1.0001
   9 F= -.65859517E+03 E0= -.65859517E+03  d E =-.658595E+03  mag=     1.0001
  10 F= -.65859499E+03 E0= -.65859499E+03  d E =-.658595E+03  mag=     1.0000
  11 F= -.65862435E+03 E0= -.65862435E+03  d E =-.658624E+03  mag=     1.0000
  12 F= -.65864084E+03 E0= -.65864084E+03  d E =-.658641E+03  mag=     1.0000
  13 F= -.65865834E+03 E0= -.65865834E+03  d E =-.658658E+03  mag=     1.0000
  14 F= -.65866056E+03 E0= -.65866056E+03  d E =-.658661E+03  mag=     0.9999
  15 F= -.65869337E+03 E0= -.65869337E+03  d E =-.658693E+03  mag=     1.0000
  16 F= -.65871926E+03 E0= -.65871926E+03  d E =-.658719E+03  mag=     0.9999
  17 F= -.65874420E+03 E0= -.65874420E+03  d E =-.658744E+03  mag=     1.0001
  18 F= -.65876405E+03 E0= -.65876405E+03  d E =-.658764E+03  mag=     1.0000
  19 F= -.65877710E+03 E0= -.65877710E+03  d E =-.658777E+03  mag=     0.9999
  20 F= -.65878352E+03 E0= -.65878352E+03  d E =-.658784E+03  mag=     1.0000
  21 F= -.65878989E+03 E0= -.65878989E+03  d E =-.658790E+03  mag=     1.0000
  22 F= -.65879169E+03 E0= -.65879169E+03  d E =-.658792E+03  mag=     1.0000
  23 F= -.65879620E+03 E0= -.65879620E+03  d E =-.658796E+03  mag=     1.0000
  24 F= -.65879844E+03 E0= -.65879844E+03  d E =-.658798E+03  mag=     1.0000
   1 F= -.65880014E+03 E0= -.65880014E+03  d E =-.147510E-26  mag=     1.0000

       N       E                     dE             d eps       ncg     rms          rms(c)
...
DAV:   3    -0.658799600038E+03    0.33549E-01   -0.13894E-01  1296   0.163E+00    0.452E-01
DAV:   4    -0.658799891886E+03   -0.29185E-03   -0.68044E-02  1496   0.183E+00    0.295E-01
DAV:   5    -0.658800401849E+03   -0.50996E-03   -0.18243E-02  1320   0.125E+00    0.258E-01
DAV:   6    -0.658800303344E+03    0.98504E-04   -0.26129E-03  1384   0.349E-01    0.157E-01
DAV:   7    -0.658800156649E+03    0.14670E-03   -0.15579E-03  1168   0.354E-01    0.564E-02
DAV:   8    -0.658800138225E+03    0.18424E-04   -0.63245E-04   856   0.262E-01
   1 F= -.65880014E+03 E0= -.65880014E+03  d E =-.147510E-26  mag=     1.0000

  free  energy   TOTEN  =      -658.80013823 eV
  energy  without entropy=     -658.80013823  energy(sigma->0) =     -658.80013823
```

It has 1 electron more than the nominal charges would give. It started from PET-MAD's structure, with the bonds round one or two ions bent to hold the extra charge, slightly shaken. In 26 steps F fell by 1.05 eV, E0 ended at −658.8001 eV, and the largest force ended at 0.029 eV/Å. The cell's moment is 1.00 μB. The relaxation and the second sampling of k took 32 min of wall time on 16 CPU cores.

Its atoms are Li 1 to 7, Na 8 to 15, Cu 16 to 22, Zn 23, Ga 24 to 30 and Br 31 to 60. These are the relaxed atoms nearest to the defect, and any others that moved far or hold much spin, with the moments that VASP found in their spheres.

| Atom | From the defect (Å) | Offset x, y, z (Å) | Moved (Å) | Moment (μB) |
|---|---|---|---|---|
| Zn23 (the defect's) | 0.00 | 0.00 0.00 0.00 | 0.16 | 0.00 |
| Br36 | 2.37 | 0.42 −1.01 2.10 | 0.17 | 0.00 |
| Br50 | 2.38 | −0.89 −0.67 −2.10 | 0.25 | 0.01 |
| Br32 | 2.46 | 2.09 1.22 −0.41 | 0.40 | 0.03 |
| Br53 | 2.48 | −1.62 1.79 0.56 | 0.20 | 0.00 |
| Li1 | 3.69 | 0.80 3.58 0.39 | 0.20 | 0.00 |
| Br33 | 3.72 | 1.55 −3.32 −0.64 | 0.05 | 0.00 |
| Br54 | 3.77 | −2.58 −2.68 0.63 | 0.06 | 0.00 |
| Li4 | 3.82 | −2.37 2.26 −1.96 | 0.23 | 0.00 |
| Ga24 | 3.91 | 1.26 1.80 −3.23 | 0.12 | 0.14 |
| Na15 | 3.97 | −3.83 −0.11 1.02 | 0.12 | 0.00 |
| Ga29 | 4.12 | 2.91 0.43 2.88 | 0.41 | 0.01 |
| Li2 | 4.25 | 3.61 −1.84 −1.27 | 0.18 | 0.00 |
| Ga27 | 4.37 | 2.19 −3.22 1.99 | 0.17 | 0.01 |
| Cu16 | 4.98 | −2.58 −2.98 3.04 | 1.26 | 0.01 |
| Cu19 | 5.55 | 1.97 1.76 4.89 | 0.35 | 0.00 |
| Br56 | 5.83 | −2.43 3.19 4.23 | 0.34 | 0.01 |
| Ga30 | 6.10 | 2.20 0.63 −5.66 | 1.19 | 0.11 |
| Cu17 | 6.21 | 1.48 −4.74 3.73 | 0.52 | 0.03 |
| Ga26 | 6.72 | −0.79 5.42 3.90 | 0.76 | 0.09 |

These pairs are much closer than any of their kind in the perfect crystal: Ga–Ga at 2.86 Å.

VASP's levels round the last filled one were these, in eV.

```
 spin component 1
 k-point     1 :       0.2300   -0.2720   -0.2500
  band No.  band energies     occupation
    222       1.4525      1.00000
    223       1.4877      1.00000
    224       1.5184      1.00000
    225       1.6030      1.00000
    226       1.7765      1.00000
    227       2.5835      1.00000
    228       3.5970      0.00000
    229       3.9592      0.00000
    230       4.2627      0.00000
    231       4.4454      0.00000
    232       4.5439      0.00000
    233       4.7397      0.00000
 spin component 2
 k-point     1 :       0.2300   -0.2720   -0.2500
  band No.  band energies     occupation
    221       1.3723      1.00000
    222       1.4687      1.00000
    223       1.4964      1.00000
    224       1.5261      1.00000
    225       1.6188      1.00000
    226       1.7849      1.00000
    227       3.0502      0.00000
    228       3.7394      0.00000
    229       4.0671      0.00000
    230       4.3648      0.00000
    231       4.4893      0.00000
    232       4.5959      0.00000
```

The mean potential at the atoms differs from the perfect cell's so that +0.024 eV is added to each, and the perfect cell's highest filled level, 1.933 eV, is taken away. The shares are from VASP's projections on the atoms.

| Spin | Band | Level (eV) | Filling | Atoms spanned | Largest shares |
|---|---|---|---|---|---|
| up | 227 | 0.67 | 1.00 | 11.4 | Ga24 17%, Ga30 14%, Cu18 12% |
| up | 228 | 1.69 | 0.00 | 15.4 | Ga24 11%, Ga26 10%, Cu17 10% |
| down | 226 | −0.12 | 1.00 | 4.4 | Cu21 41%, Cu16 19%, Cu22 13% |
| down | 227 | 1.14 | 0.00 | 11.7 | Ga24 15%, Ga30 14%, Ga26 12% |

E_defect − E_perfect = −658.8001 − (−660.5279) = 1.728 eV.

With the second sampling of k the same atoms gave this.

```
   1 F= -.65881217E+03 E0= -.65881217E+03  d E =-.411427E-29  mag=     1.0000
```

There the difference is −658.8122 − (−660.5775) = 1.765 eV. The error bar is √(0.038² + 0.001²), which is rounded to 0.04 eV.

Against the pure elements, with E_F = 0, E_f = 1.728 + (−10.538) − (−8.558) = −0.25 ± 0.04 eV. It becomes −0.25 + (0.14) − (−1.04) = 0.93 eV when fixed by the rival phases.

##### Charge −1

VASP printed this energy after each step of the relaxation, in eV, and then these last iterations.

```
   1 F= -.65571655E+03 E0= -.65571655E+03  d E =-.129732E-32
   1 F= -.65590681E+03 E0= -.65590681E+03  d E =-.655907E+03
   2 F= -.65596705E+03 E0= -.65596705E+03  d E =-.655967E+03
   3 F= -.65599712E+03 E0= -.65599712E+03  d E =-.655997E+03
   4 F= -.65601782E+03 E0= -.65601782E+03  d E =-.656018E+03
   5 F= -.65602859E+03 E0= -.65602859E+03  d E =-.656029E+03
   6 F= -.65603396E+03 E0= -.65603396E+03  d E =-.656034E+03
   7 F= -.65603687E+03 E0= -.65603687E+03  d E =-.656037E+03
   8 F= -.65603985E+03 E0= -.65603985E+03  d E =-.656040E+03
   9 F= -.65604151E+03 E0= -.65604151E+03  d E =-.656042E+03
  10 F= -.65604402E+03 E0= -.65604402E+03  d E =-.656044E+03
  11 F= -.65603512E+03 E0= -.65603512E+03  d E =-.656035E+03
  12 F= -.65604625E+03 E0= -.65604625E+03  d E =-.656046E+03
  13 F= -.65604444E+03 E0= -.65604444E+03  d E =-.656044E+03
  14 F= -.65604841E+03 E0= -.65604841E+03  d E =-.656048E+03
  15 F= -.65604697E+03 E0= -.65604697E+03  d E =-.656047E+03
  16 F= -.65604973E+03 E0= -.65604973E+03  d E =-.656050E+03
   1 F= -.65604988E+03 E0= -.65604988E+03  d E =-.761875E-27

       N       E                     dE             d eps       ncg     rms          rms(c)
...
DAV:   3    -0.656049637578E+03    0.20378E-01   -0.81652E-02   672   0.146E+00    0.421E-01
DAV:   4    -0.656049874333E+03   -0.23675E-03   -0.45758E-02   768   0.161E+00    0.259E-01
DAV:   5    -0.656050098898E+03   -0.22457E-03   -0.11598E-02   688   0.101E+00    0.214E-01
DAV:   6    -0.656050014976E+03    0.83923E-04   -0.14034E-03   568   0.313E-01    0.139E-01
DAV:   7    -0.656049878165E+03    0.13681E-03   -0.87386E-04   456   0.337E-01    0.481E-02
DAV:   8    -0.656049883020E+03   -0.48550E-05   -0.73814E-04   432   0.160E-01
   1 F= -.65604988E+03 E0= -.65604988E+03  d E =-.761875E-27

  free  energy   TOTEN  =      -656.04988302 eV
  energy  without entropy=     -656.04988302  energy(sigma->0) =     -656.04988302
```

It has 2 electrons more than the nominal charges would give. It started from the neutral state's atoms. In 18 steps F fell by 0.33 eV, E0 ended at −656.0499 eV, and the largest force ended at 0.015 eV/Å. Its electrons are even in number, and this run had no unpaired spins. The relaxation and the second sampling of k took 13 min of wall time on 16 CPU cores.

Its atoms are Li 1 to 7, Na 8 to 15, Cu 16 to 22, Zn 23, Ga 24 to 30 and Br 31 to 60. These are the relaxed atoms nearest to the defect, and any others that moved far.

| Atom | From the defect (Å) | Offset x, y, z (Å) | Moved (Å) |
|---|---|---|---|
| Zn23 (the defect's) | 0.00 | 0.00 0.00 0.00 | 0.19 |
| Br50 | 2.38 | −0.97 −0.84 −2.00 | 0.35 |
| Br36 | 2.38 | 0.27 −1.08 2.10 | 0.19 |
| Br32 | 2.46 | 2.14 1.21 0.05 | 0.83 |
| Br53 | 2.49 | −1.65 1.78 0.55 | 0.23 |
| Ga24 | 3.48 | 1.05 1.51 −2.95 | 0.44 |
| Li1 | 3.68 | 0.72 3.58 0.41 | 0.20 |
| Br33 | 3.75 | 1.50 −3.39 −0.58 | 0.10 |
| Li4 | 3.87 | −2.38 2.38 −1.93 | 0.35 |
| Br54 | 3.89 | −2.69 −2.74 0.60 | 0.07 |
| Ga29 | 3.95 | 2.74 0.34 2.83 | 0.48 |
| Na15 | 4.00 | −3.86 −0.12 1.05 | 0.07 |
| Li2 | 4.21 | 3.54 −1.93 −1.21 | 0.22 |
| Ga27 | 4.46 | 2.11 −3.32 2.11 | 0.24 |
| Cu16 | 5.02 | −2.66 −3.03 3.00 | 1.24 |
| Li6 | 5.22 | −3.14 3.87 1.54 | 0.31 |
| Cu19 | 5.45 | 1.92 1.62 4.83 | 0.49 |
| Br56 | 5.85 | −2.51 3.15 4.25 | 0.36 |
| Ga30 | 5.94 | 2.16 0.92 −5.45 | 1.53 |
| Cu17 | 6.37 | 1.36 −4.86 3.89 | 0.56 |
| Ga26 | 6.74 | −0.81 5.34 4.03 | 0.73 |

These pairs are much closer than any of their kind in the perfect crystal: Ga–Ga at 2.80 Å.

VASP's levels round the last filled one were these, in eV.

```
 k-point     1 :       0.2300   -0.2720   -0.2500
  band No.  band energies     occupation
    222       1.4281      2.00000
    223       1.4880      2.00000
    224       1.5009      2.00000
    225       1.6018      2.00000
    226       1.7708      2.00000
    227       2.4989      2.00000
    228       3.5613      0.00000
    229       3.9732      0.00000
    230       4.3284      0.00000
    231       4.4741      0.00000
    232       4.5747      0.00000
    233       4.7075      0.00000
```

The mean potential at the atoms differs from the perfect cell's so that 0.000 eV is added to each, and the perfect cell's highest filled level, 1.933 eV, is taken away. The shares are from VASP's projections on the atoms.

| Band | Level (eV) | Filling | Atoms spanned | Largest shares |
|---|---|---|---|---|
| 227 | 0.57 | 1.00 | 10.1 | Ga24 19%, Cu18 18%, Ga30 12% |
| 228 | 1.63 | 0.00 | 14.8 | Ga26 12%, Cu17 11%, Cu20 10% |

VASP's potentials at the atoms were these, in eV.

```
       1 -30.4472       2 -30.2095       3 -30.0931       4 -30.3759       5 -30.3589
       6 -30.4384       7 -30.4183       8 -51.9985       9 -51.9466      10 -52.0445
      11 -52.2163      12 -52.1011      13 -52.0152      14 -51.8888      15 -52.4119
      16 -73.1615      17 -74.0731      18 -73.7181      19 -73.5838      20 -74.3426
      21 -72.9956      22 -73.3841      23 -43.3003      24 -72.2735      25 -72.8150
      26 -72.8001      27 -73.0334      28 -73.1681      29 -72.8712      30 -72.5580
      31 -68.2942      32 -68.9573      33 -68.4985      34 -68.7520      35 -68.4713
      36 -68.7902      37 -68.7356      38 -68.5144      39 -68.1315      40 -68.3189
      41 -68.6098      42 -68.3519      43 -68.4787      44 -68.5607      45 -68.7006
      46 -68.4348      47 -67.8197      48 -68.6938      49 -68.3239      50 -68.7054
      51 -68.1475      52 -68.4579      53 -68.8694      54 -68.5216      55 -68.6498
      56 -68.3621      57 -68.7678      58 -68.1786      59 -68.3533      60 -68.1610
```

The point-charge model gives +0.118 eV for the images. Beyond 5.30 Å the 34 far atoms' potentials differ from the model's by −0.079 V, with a scatter of 0.258 V. So E_corr = 0.118 − (−1)(−0.079) = +0.040 eV.

E_defect − E_perfect = −656.0499 − (−660.5279) = 4.478 eV.

With the second sampling of k the same atoms gave this.

```
   1 F= -.65604595E+03 E0= -.65604595E+03  d E =-.988936E-20
```

There the difference is −656.0459 − (−660.5775) = 4.532 eV. The error bar is √(0.054² + 0.258² + 0.001²), which is rounded to 0.27 eV.

Against the pure elements, with E_F = 0, E_f = 4.478 + (0.040) + (−10.538) − (−8.558) + (−1)(1.130) = 1.41 ± 0.27 eV. It becomes 1.41 + (0.14) − (−1.04) = 2.59 eV when fixed by the rival phases.

##### Its transition levels

Its lowest states cross where E_F = (1.41 − (−1.96))/2 = 1.69 eV, from +1 to −1.

#### The Mg-on-Ga substitute, on site Ga2

##### Charge +1

VASP printed this energy after each step of the relaxation, in eV, and then these last iterations.

```
   1 F= -.65676297E+03 E0= -.65676297E+03  d E =-.146742E-18
   1 F= -.65739822E+03 E0= -.65739822E+03  d E =-.657398E+03
   2 F= -.65749871E+03 E0= -.65749871E+03  d E =-.657499E+03
   3 F= -.65754022E+03 E0= -.65754022E+03  d E =-.657540E+03
   4 F= -.65756602E+03 E0= -.65756602E+03  d E =-.657566E+03
   5 F= -.65757564E+03 E0= -.65757564E+03  d E =-.657576E+03
   6 F= -.65758381E+03 E0= -.65758381E+03  d E =-.657584E+03
   7 F= -.65759145E+03 E0= -.65759145E+03  d E =-.657591E+03
   8 F= -.65759665E+03 E0= -.65759665E+03  d E =-.657597E+03
   9 F= -.65760103E+03 E0= -.65760103E+03  d E =-.657601E+03
  10 F= -.65760499E+03 E0= -.65760499E+03  d E =-.657605E+03
  11 F= -.65760868E+03 E0= -.65760868E+03  d E =-.657609E+03
  12 F= -.65761405E+03 E0= -.65761405E+03  d E =-.657614E+03
  13 F= -.65761857E+03 E0= -.65761857E+03  d E =-.657619E+03
  14 F= -.65762886E+03 E0= -.65762886E+03  d E =-.657629E+03
  15 F= -.65764001E+03 E0= -.65764001E+03  d E =-.657640E+03
  16 F= -.65764610E+03 E0= -.65764610E+03  d E =-.657646E+03
  17 F= -.65765847E+03 E0= -.65765847E+03  d E =-.657658E+03
  18 F= -.65766650E+03 E0= -.65766650E+03  d E =-.657667E+03
  19 F= -.65767170E+03 E0= -.65767170E+03  d E =-.657672E+03
  20 F= -.65767459E+03 E0= -.65767459E+03  d E =-.657675E+03
  21 F= -.65767740E+03 E0= -.65767740E+03  d E =-.657677E+03
  22 F= -.65767951E+03 E0= -.65767951E+03  d E =-.657680E+03
  23 F= -.65768187E+03 E0= -.65768187E+03  d E =-.657682E+03
  24 F= -.65768381E+03 E0= -.65768381E+03  d E =-.657684E+03
   1 F= -.65768535E+03 E0= -.65768535E+03  d E =-.213210E-32

       N       E                     dE             d eps       ncg     rms          rms(c)
...
DAV:   3    -0.657682757755E+03    0.47235E-01   -0.29304E-01   648   0.324E+00    0.717E-01
DAV:   4    -0.657684686422E+03   -0.19287E-02   -0.12300E-01   768   0.239E+00    0.393E-01
DAV:   5    -0.657685841942E+03   -0.11555E-02   -0.29000E-02   640   0.153E+00    0.312E-01
DAV:   6    -0.657685723352E+03    0.11859E-03   -0.47539E-03   648   0.630E-01    0.198E-01
DAV:   7    -0.657685390354E+03    0.33300E-03   -0.22456E-03   568   0.542E-01    0.740E-02
DAV:   8    -0.657685349585E+03    0.40769E-04   -0.10398E-03   504   0.286E-01
   1 F= -.65768535E+03 E0= -.65768535E+03  d E =-.213210E-32

  free  energy   TOTEN  =      -657.68534959 eV
  energy  without entropy=     -657.68534959  energy(sigma->0) =     -657.68534959
```

At this charge every ion could keep its nominal one. It started from the perfect crystal's positions, slightly shaken. In 26 steps F fell by 0.92 eV, E0 ended at −657.6853 eV, and the largest force ended at 0.045 eV/Å. Its electrons are even in number, and this run had no unpaired spins. The relaxation and the second sampling of k took 25 min of wall time on 16 CPU cores.

Its atoms are Li 1 to 7, Na 8 to 15, Mg 16, Cu 17 to 24, Ga 25 to 30 and Br 31 to 60. These are the relaxed atoms nearest to the defect, and any others that moved far.

| Atom | From the defect (Å) | Offset x, y, z (Å) | Moved (Å) |
|---|---|---|---|
| Mg16 (the defect's) | 0.00 | 0.00 0.00 0.00 | 0.60 |
| Br58 | 2.60 | −1.61 −1.83 0.92 | 0.58 |
| Br48 | 2.66 | −0.05 2.00 −1.77 | 0.16 |
| Br51 | 2.67 | −0.97 1.86 1.65 | 0.04 |
| Br60 | 2.69 | 2.49 0.94 0.44 | 0.63 |
| Br55 | 2.81 | −0.22 −1.69 −2.23 | 0.44 |
| Br40 | 3.73 | 1.35 −1.02 3.33 | 0.10 |
| Na14 | 3.79 | −3.33 0.29 1.78 | 0.10 |
| Na8 | 3.91 | 1.13 3.64 0.87 | 0.02 |
| Br39 | 4.04 | −3.80 0.79 −1.10 | 0.07 |
| Cu21 | 4.08 | −2.46 2.46 −2.14 | 0.20 |
| Br37 | 4.18 | 2.65 −3.23 −0.05 | 0.06 |
| Cu24 | 4.32 | 1.96 −1.97 −3.31 | 0.42 |
| Cu23 | 4.33 | 1.95 2.22 −3.17 | 0.12 |
| Ga29 | 4.66 | −1.58 0.89 −4.29 | 0.40 |
| Ga25 | 5.95 | −4.39 −3.82 1.21 | 0.31 |
| Cu18 | 6.52 | 4.35 −2.07 −4.39 | 0.50 |

VASP's levels round the last filled one were these, in eV.

```
 k-point     1 :       0.2300   -0.2720   -0.2500
  band No.  band energies     occupation
    215       1.4688      2.00000
    216       1.5260      2.00000
    217       1.5583      2.00000
    218       1.6253      2.00000
    219       1.7345      2.00000
    220       1.8672      2.00000
    221       3.5785      0.00000
    222       3.8443      0.00000
    223       4.1652      0.00000
    224       4.3587      0.00000
    225       4.5815      0.00000
    226       4.7320      0.00000
```

The mean potential at the atoms differs from the perfect cell's so that +0.024 eV is added to each, and the perfect cell's highest filled level, 1.933 eV, is taken away. The shares are from VASP's projections on the atoms.

| Band | Level (eV) | Filling | Atoms spanned | Largest shares |
|---|---|---|---|---|
| 220 | −0.04 | 1.00 | 2.5 | Cu17 62%, Cu18 13%, Br36 5% |
| 221 | 1.67 | 0.00 | 11.5 | Ga30 16%, Ga26 13%, Cu22 12% |

VASP's potentials at the atoms were these, in eV.

```
       1 -30.3447       2 -30.4600       3 -30.2436       4 -30.2859       5 -30.4278
       6 -30.0185       7 -30.1866       8 -52.0959       9 -51.7779      10 -52.0988
      11 -52.1798      12 -51.8198      13 -52.0729      14 -51.7355      15 -52.1892
      16 -43.9967      17 -72.7883      18 -73.0961      19 -73.9835      20 -73.7011
      21 -73.4657      22 -74.2861      23 -73.1054      24 -73.3873      25 -73.1390
      26 -72.9677      27 -72.9578      28 -73.0907      29 -72.9452      30 -73.3331
      31 -68.0540      32 -68.7385      33 -68.4788      34 -68.7997      35 -68.7521
      36 -68.6574      37 -68.7203      38 -68.5386      39 -68.1984      40 -68.0563
      41 -68.5430      42 -68.2020      43 -68.3045      44 -68.4828      45 -68.5983
      46 -68.7738      47 -68.8839      48 -68.9621      49 -68.4304      50 -68.2727
      51 -68.3111      52 -68.4722      53 -68.2369      54 -68.4233      55 -68.7599
      56 -68.8647      57 -68.9253      58 -68.0980      59 -68.7254      60 -68.3814
```

The point-charge model gives +0.118 eV for the images. Beyond 5.30 Å the 37 far atoms' potentials differ from the model's by +0.069 V, with a scatter of 0.090 V. So E_corr = 0.118 − (+1)(0.069) = +0.050 eV.

E_defect − E_perfect = −657.6853 − (−660.5279) = 2.843 eV.

With the second sampling of k the same atoms gave this.

```
   1 F= -.65772437E+03 E0= -.65772437E+03  d E =-.846211E-34
```

There the difference is −657.7244 − (−660.5775) = 2.853 eV. The error bar is √(0.011² + 0.090² + 0.003²), which is rounded to 0.09 eV.

Against the pure elements, with E_F = 0, E_f = 2.843 + (0.050) + (−11.032) − (−4.028) + (+1)(1.130) = −2.98 ± 0.09 eV. It becomes −2.98 + (−0.30) − (−3.15) = −0.13 eV when fixed by the rival phases.

##### Charge 0

VASP printed this energy after each step of the relaxation, in eV, and then these last iterations.

```
   1 F= -.65394302E+03 E0= -.65394302E+03  d E =-.645955E-11  mag=     1.0000
   1 F= -.65421941E+03 E0= -.65421941E+03  d E =-.654219E+03  mag=     1.0000
   2 F= -.65430239E+03 E0= -.65430239E+03  d E =-.654302E+03  mag=     1.0000
   3 F= -.65434111E+03 E0= -.65434111E+03  d E =-.654341E+03  mag=     1.0000
   4 F= -.65437907E+03 E0= -.65437907E+03  d E =-.654379E+03  mag=     1.0000
   5 F= -.65439474E+03 E0= -.65439474E+03  d E =-.654395E+03  mag=     1.0000
   6 F= -.65443898E+03 E0= -.65443898E+03  d E =-.654439E+03  mag=     1.0000
   7 F= -.65448324E+03 E0= -.65448324E+03  d E =-.654483E+03  mag=     1.0000
   8 F= -.65451188E+03 E0= -.65451188E+03  d E =-.654512E+03  mag=     1.0000
   9 F= -.65448357E+03 E0= -.65448357E+03  d E =-.654484E+03  mag=     1.0000
  10 F= -.65454530E+03 E0= -.65454530E+03  d E =-.654545E+03  mag=     1.0000
  11 F= -.65456109E+03 E0= -.65456109E+03  d E =-.654561E+03  mag=     1.0000
  12 F= -.65458161E+03 E0= -.65458161E+03  d E =-.654582E+03  mag=     1.0000
  13 F= -.65460627E+03 E0= -.65460627E+03  d E =-.654606E+03  mag=     1.0000
  14 F= -.65461815E+03 E0= -.65461815E+03  d E =-.654618E+03  mag=     1.0000
  15 F= -.65462978E+03 E0= -.65462978E+03  d E =-.654630E+03  mag=     1.0000
  16 F= -.65463355E+03 E0= -.65463355E+03  d E =-.654634E+03  mag=     1.0000
  17 F= -.65464778E+03 E0= -.65464778E+03  d E =-.654648E+03  mag=     1.0000
  18 F= -.65465801E+03 E0= -.65465801E+03  d E =-.654658E+03  mag=     1.0000
  19 F= -.65466458E+03 E0= -.65466458E+03  d E =-.654665E+03  mag=     1.0000
  20 F= -.65467187E+03 E0= -.65467187E+03  d E =-.654672E+03  mag=     1.0000
  21 F= -.65467966E+03 E0= -.65467966E+03  d E =-.654680E+03  mag=     1.0000
  22 F= -.65468918E+03 E0= -.65468918E+03  d E =-.654689E+03  mag=     1.0000
  23 F= -.65469641E+03 E0= -.65469641E+03  d E =-.654696E+03  mag=     1.0000
  24 F= -.65470157E+03 E0= -.65470157E+03  d E =-.654702E+03  mag=     1.0000
  25 F= -.65470715E+03 E0= -.65470715E+03  d E =-.654707E+03  mag=     1.0000
  26 F= -.65471375E+03 E0= -.65471375E+03  d E =-.654714E+03  mag=     1.0000
  27 F= -.65471789E+03 E0= -.65471789E+03  d E =-.654718E+03  mag=     1.0000
  28 F= -.65472414E+03 E0= -.65472414E+03  d E =-.654724E+03  mag=     1.0000
  29 F= -.65472598E+03 E0= -.65472598E+03  d E =-.654726E+03  mag=     1.0000
  30 F= -.65472965E+03 E0= -.65472965E+03  d E =-.654730E+03  mag=     1.0000
  31 F= -.65470764E+03 E0= -.65470764E+03  d E =-.654708E+03  mag=     1.0000
  32 F= -.65473084E+03 E0= -.65473084E+03  d E =-.654731E+03  mag=     1.0000
  33 F= -.65473243E+03 E0= -.65473243E+03  d E =-.654732E+03  mag=     1.0000
  34 F= -.65473485E+03 E0= -.65473485E+03  d E =-.654735E+03  mag=     1.0000
   1 F= -.65473572E+03 E0= -.65473572E+03  d E =-.376846E-12  mag=     1.0000

       N       E                     dE             d eps       ncg     rms          rms(c)
DAV:   1    -0.654785425591E+03   -0.65479E+03   -0.34789E+00  1184   0.483E+00    0.255E+00
DAV:   2    -0.654749534139E+03    0.35891E-01   -0.24213E-01  1328   0.257E+00    0.827E-01
DAV:   3    -0.654734876524E+03    0.14658E-01   -0.72071E-02  1280   0.107E+00    0.306E-01
DAV:   4    -0.654735623125E+03   -0.74660E-03   -0.28793E-02  1504   0.149E+00    0.227E-01
DAV:   5    -0.654735715198E+03   -0.92073E-04   -0.74793E-03  1312   0.943E-01    0.171E-01
DAV:   6    -0.654735716374E+03   -0.11760E-05   -0.82513E-04   984   0.184E-01
   1 F= -.65473572E+03 E0= -.65473572E+03  d E =-.376846E-12  mag=     1.0000

  free  energy   TOTEN  =      -654.73571637 eV
  energy  without entropy=     -654.73571637  energy(sigma->0) =     -654.73571637
```

It has 1 electron more than the nominal charges would give. It started from PET-MAD's structure, with the bonds round one or two ions bent to hold the extra charge, slightly shaken. In 36 steps F fell by 0.79 eV, E0 ended at −654.7357 eV, and the largest force ended at 0.028 eV/Å. The cell's moment is 1.00 μB. The relaxation and the second sampling of k took 32 min of wall time on 16 CPU cores.

Its atoms are Li 1 to 7, Na 8 to 15, Mg 16, Cu 17 to 24, Ga 25 to 30 and Br 31 to 60. These are the relaxed atoms nearest to the defect, and any others that moved far or hold much spin, with the moments that VASP found in their spheres.

| Atom | From the defect (Å) | Offset x, y, z (Å) | Moved (Å) | Moment (μB) |
|---|---|---|---|---|
| Mg16 (the defect's) | 0.00 | 0.00 0.00 0.00 | 0.64 | 0.00 |
| Br58 | 2.60 | −1.56 −1.84 0.97 | 0.62 | 0.00 |
| Br48 | 2.65 | −0.05 1.95 −1.79 | 0.25 | 0.01 |
| Br51 | 2.66 | −0.95 1.84 1.67 | 0.11 | 0.00 |
| Br60 | 2.69 | 2.48 0.90 0.49 | 0.66 | 0.00 |
| Br55 | 2.70 | −0.06 −1.63 −2.15 | 0.60 | 0.01 |
| Na14 | 3.80 | −3.31 0.23 1.84 | 0.06 | 0.00 |
| Na8 | 3.81 | 1.15 3.57 0.70 | 0.27 | 0.00 |
| Br40 | 3.86 | 1.37 −1.01 3.47 | 0.14 | 0.00 |
| Br39 | 4.04 | −3.83 0.81 −1.00 | 0.08 | 0.00 |
| Cu21 | 4.05 | −2.48 2.41 −2.11 | 0.20 | 0.00 |
| Br37 | 4.34 | 2.78 −3.34 0.06 | 0.22 | 0.00 |
| Cu22 | 4.37 | −0.98 −3.90 −1.70 | 0.37 | 0.03 |
| Cu23 | 4.38 | 2.02 2.37 −3.08 | 0.28 | 0.00 |
| Cu24 | 4.40 | 2.08 −1.96 −3.35 | 0.57 | 0.00 |
| Br57 | 4.63 | 3.21 0.09 −3.33 | 0.34 | 0.00 |
| Ga29 | 4.88 | −1.49 1.02 −4.53 | 0.72 | 0.02 |
| Li4 | 4.93 | 2.80 −3.02 2.71 | 0.31 | 0.00 |
| Ga30 | 5.72 | −3.26 −4.55 −1.15 | 1.32 | 0.11 |
| Cu19 | 6.07 | −2.52 −4.28 −3.49 | 0.60 | 0.03 |
| Ga25 | 6.33 | −4.48 −4.21 1.52 | 0.72 | 0.13 |
| Cu18 | 6.54 | 4.40 −1.90 −4.46 | 0.35 | 0.01 |
| Ga26 | 6.56 | −0.30 −5.62 −3.38 | 0.37 | 0.06 |
| Li6 | 6.64 | 2.02 −1.54 6.14 | 0.34 | 0.00 |

VASP's levels round the last filled one were these, in eV.

```
 spin component 1
 k-point     1 :       0.2300   -0.2720   -0.2500
  band No.  band energies     occupation
    216       1.4452      1.00000
    217       1.5040      1.00000
    218       1.5948      1.00000
    219       1.6878      1.00000
    220       1.7867      1.00000
    221       2.4037      1.00000
    222       3.5302      0.00000
    223       3.9520      0.00000
    224       4.1261      0.00000
    225       4.3276      0.00000
    226       4.6332      0.00000
    227       4.8752      0.00000
 spin component 2
 k-point     1 :       0.2300   -0.2720   -0.2500
  band No.  band energies     occupation
    215       1.4246      1.00000
    216       1.4555      1.00000
    217       1.5112      1.00000
    218       1.6090      1.00000
    219       1.6993      1.00000
    220       1.8027      1.00000
    221       2.8333      0.00000
    222       3.6673      0.00000
    223       4.0326      0.00000
    224       4.2302      0.00000
    225       4.4064      0.00000
    226       4.6949      0.00000
```

The mean potential at the atoms differs from the perfect cell's so that +0.026 eV is added to each, and the perfect cell's highest filled level, 1.933 eV, is taken away. The shares are from VASP's projections on the atoms.

| Spin | Band | Level (eV) | Filling | Atoms spanned | Largest shares |
|---|---|---|---|---|---|
| up | 221 | 0.50 | 1.00 | 12.4 | Ga25 16%, Ga30 14%, Cu20 13% |
| up | 222 | 1.62 | 0.00 | 15.2 | Ga25 12%, Ga26 11%, Cu20 10% |
| down | 220 | −0.10 | 1.00 | 4.1 | Cu18 41%, Cu24 25%, Cu17 7% |
| down | 221 | 0.93 | 0.00 | 12.1 | Ga25 15%, Ga30 14%, Cu20 12% |

E_defect − E_perfect = −654.7357 − (−660.5279) = 5.792 eV.

With the second sampling of k the same atoms gave this.

```
   1 F= -.65473074E+03 E0= -.65473074E+03  d E =-.971069E-29  mag=     1.0000
```

There the difference is −654.7307 − (−660.5775) = 5.847 eV. The error bar is √(0.055² + 0.003²), which is rounded to 0.06 eV.

Against the pure elements, with E_F = 0, E_f = 5.792 + (−11.032) − (−4.028) = −1.21 ± 0.06 eV. It becomes −1.21 + (−0.30) − (−3.15) = 1.64 eV when fixed by the rival phases.

##### Charge −1

VASP printed this energy after each step of the relaxation, in eV, and then these last iterations.

```
   1 F= -.65185927E+03 E0= -.65185927E+03  d E =-.291509E-25
   1 F= -.65204922E+03 E0= -.65204922E+03  d E =-.652049E+03
   2 F= -.65211093E+03 E0= -.65211093E+03  d E =-.652111E+03
   3 F= -.65213392E+03 E0= -.65213392E+03  d E =-.652134E+03
   4 F= -.65215754E+03 E0= -.65215754E+03  d E =-.652158E+03
   5 F= -.65217532E+03 E0= -.65217532E+03  d E =-.652175E+03
   6 F= -.65219167E+03 E0= -.65219167E+03  d E =-.652192E+03
   7 F= -.65221105E+03 E0= -.65221105E+03  d E =-.652211E+03
   8 F= -.65221090E+03 E0= -.65221090E+03  d E =-.652211E+03
   9 F= -.65222661E+03 E0= -.65222661E+03  d E =-.652227E+03
  10 F= -.65223482E+03 E0= -.65223482E+03  d E =-.652235E+03
  11 F= -.65224172E+03 E0= -.65224172E+03  d E =-.652242E+03
  12 F= -.65224550E+03 E0= -.65224550E+03  d E =-.652245E+03
  13 F= -.65225994E+03 E0= -.65225994E+03  d E =-.652260E+03
  14 F= -.65227788E+03 E0= -.65227788E+03  d E =-.652278E+03
  15 F= -.65228665E+03 E0= -.65228665E+03  d E =-.652287E+03
  16 F= -.65229830E+03 E0= -.65229830E+03  d E =-.652298E+03
  17 F= -.65230599E+03 E0= -.65230599E+03  d E =-.652306E+03
  18 F= -.65231282E+03 E0= -.65231282E+03  d E =-.652313E+03
  19 F= -.65231565E+03 E0= -.65231565E+03  d E =-.652316E+03
  20 F= -.65231138E+03 E0= -.65231138E+03  d E =-.652311E+03
  21 F= -.65231822E+03 E0= -.65231822E+03  d E =-.652318E+03
  22 F= -.65230068E+03 E0= -.65230068E+03  d E =-.652301E+03
  23 F= -.65231680E+03 E0= -.65231680E+03  d E =-.652317E+03
  24 F= -.65230320E+03 E0= -.65230320E+03  d E =-.652303E+03
  25 F= -.65231981E+03 E0= -.65231981E+03  d E =-.652320E+03
   1 F= -.65231779E+03 E0= -.65231779E+03  d E =-.416201E-33

       N       E                     dE             d eps       ncg     rms          rms(c)
...
DAV:   4    -0.652313808186E+03   -0.23555E-03   -0.20930E-01   744   0.291E+00    0.519E-01
DAV:   5    -0.652318073806E+03   -0.42656E-02   -0.56637E-02   688   0.197E+00    0.359E-01
DAV:   6    -0.652317949265E+03    0.12454E-03   -0.10684E-02   640   0.115E+00    0.205E-01
DAV:   7    -0.652317821825E+03    0.12744E-03   -0.25956E-03   648   0.521E-01    0.984E-02
DAV:   8    -0.652317789146E+03    0.32679E-04   -0.15882E-03   568   0.362E-01    0.449E-02
DAV:   9    -0.652317786901E+03    0.22458E-05   -0.39713E-04   336   0.187E-01
   1 F= -.65231779E+03 E0= -.65231779E+03  d E =-.416201E-33

  free  energy   TOTEN  =      -652.31778690 eV
  energy  without entropy=     -652.31778690  energy(sigma->0) =     -652.31778690
```

It has 2 electrons more than the nominal charges would give. It started from the neutral state's atoms. In 27 steps F fell by 0.46 eV, E0 ended at −652.3178 eV, and the largest force ended at 0.052 eV/Å. Its electrons are even in number, and this run had no unpaired spins. The relaxation and the second sampling of k took 15 min of wall time on 16 CPU cores.

Its atoms are Li 1 to 7, Na 8 to 15, Mg 16, Cu 17 to 24, Ga 25 to 30 and Br 31 to 60. These are the relaxed atoms nearest to the defect, and any others that moved far.

| Atom | From the defect (Å) | Offset x, y, z (Å) | Moved (Å) |
|---|---|---|---|
| Mg16 (the defect's) | 0.00 | 0.00 0.00 0.00 | 0.55 |
| Br51 | 2.62 | −0.99 1.79 1.64 | 0.20 |
| Br48 | 2.64 | −0.06 1.96 −1.77 | 0.20 |
| Br58 | 2.65 | −1.66 −1.83 0.97 | 0.60 |
| Br55 | 2.66 | 0.01 −1.63 −2.10 | 0.76 |
| Br60 | 2.69 | 2.49 0.93 0.44 | 0.61 |
| Br40 | 3.74 | 1.27 −0.95 3.39 | 0.08 |
| Na8 | 3.83 | 1.05 3.63 0.58 | 0.37 |
| Na14 | 3.83 | −3.36 0.26 1.82 | 0.04 |
| Cu21 | 4.03 | −2.43 1.99 −2.52 | 0.62 |
| Br39 | 4.12 | −3.90 0.83 −1.05 | 0.05 |
| Cu22 | 4.31 | −1.09 −3.82 −1.66 | 0.42 |
| Br37 | 4.33 | 2.75 −3.34 0.09 | 0.32 |
| Cu23 | 4.37 | 1.94 2.40 −3.08 | 0.27 |
| Cu24 | 4.47 | 2.12 −1.93 −3.42 | 0.72 |
| Br57 | 4.65 | 3.19 0.15 −3.38 | 0.41 |
| Li4 | 4.79 | 2.79 −2.85 2.65 | 0.42 |
| Ga29 | 4.89 | −1.81 0.68 −4.49 | 0.65 |
| Ga30 | 5.44 | −3.33 −4.20 −0.92 | 1.70 |
| Br50 | 5.86 | −0.40 5.37 2.33 | 0.42 |
| Cu19 | 5.97 | −2.77 −4.10 −3.34 | 0.41 |
| Br56 | 6.12 | 3.95 3.69 −2.87 | 0.31 |
| Ga25 | 6.47 | −4.67 −4.15 1.69 | 0.83 |
| Ga26 | 6.54 | −0.60 −5.63 −3.26 | 0.60 |

VASP's levels round the last filled one were these, in eV.

```
 k-point     1 :       0.2300   -0.2720   -0.2500
  band No.  band energies     occupation
    216       1.2945      2.00000
    217       1.4225      2.00000
    218       1.5107      2.00000
    219       1.6563      2.00000
    220       1.8410      2.00000
    221       2.4037      2.00000
    222       3.4495      0.00000
    223       3.9547      0.00000
    224       4.0868      0.00000
    225       4.3067      0.00000
    226       4.5362      0.00000
    227       4.6394      0.00000
```

The mean potential at the atoms differs from the perfect cell's so that +0.017 eV is added to each, and the perfect cell's highest filled level, 1.933 eV, is taken away. The shares are from VASP's projections on the atoms.

| Band | Level (eV) | Filling | Atoms spanned | Largest shares |
|---|---|---|---|---|
| 221 | 0.49 | 1.00 | 9.5 | Cu17 24%, Ga25 13%, Cu20 12% |
| 222 | 1.53 | 0.00 | 15.5 | Ga26 12%, Cu22 9%, Cu19 9% |

VASP's potentials at the atoms were these, in eV.

```
       1 -30.3194       2 -30.2949       3 -30.1887       4 -30.2194       5 -30.3503
       6 -30.2266       7 -30.2334       8 -52.0585       9 -52.0418      10 -52.2143
      11 -52.3194      12 -52.0860      13 -51.9071      14 -51.9436      15 -52.3725
      16 -44.0181      17 -73.4396      18 -73.2554      19 -74.0805      20 -74.0053
      21 -73.6095      22 -74.3780      23 -73.0086      24 -73.4322      25 -72.5790
      26 -72.8813      27 -73.0621      28 -73.1843      29 -72.9046      30 -72.7402
      31 -68.2464      32 -68.7399      33 -68.5564      34 -68.3625      35 -68.4188
      36 -68.6735      37 -68.7371      38 -68.5226      39 -68.2897      40 -68.2252
      41 -68.6360      42 -68.3871      43 -68.2986      44 -68.3956      45 -68.6770
      46 -68.5360      47 -67.8180      48 -68.8672      49 -68.3402      50 -68.2535
      51 -68.4280      52 -68.4418      53 -68.4068      54 -68.5811      55 -68.7333
      56 -68.2155      57 -68.9663      58 -68.3747      59 -68.3982      60 -68.5523
```

The point-charge model gives +0.118 eV for the images. Beyond 5.30 Å the 37 far atoms' potentials differ from the model's by −0.063 V, with a scatter of 0.304 V. So E_corr = 0.118 − (−1)(−0.063) = +0.055 eV.

E_defect − E_perfect = −652.3178 − (−660.5279) = 8.210 eV.

With the second sampling of k the same atoms gave this.

```
   1 F= -.65234938E+03 E0= -.65234938E+03  d E =-.486527E-28
```

There the difference is −652.3494 − (−660.5775) = 8.228 eV. The error bar is √(0.018² + 0.304² + 0.003²), which is rounded to 0.31 eV.

Against the pure elements, with E_F = 0, E_f = 8.210 + (0.055) + (−11.032) − (−4.028) + (−1)(1.130) = 0.13 ± 0.31 eV. It becomes 0.13 + (−0.30) − (−3.15) = 2.99 eV when fixed by the rival phases.

##### Its transition levels

Its lowest states cross where E_F = (0.13 − (−2.98))/2 = 1.56 eV, from +1 to −1.

#### The H interstitial, from void 3

##### Charge +1

VASP printed this energy after each step of the relaxation, in eV, and then these last iterations.

```
   1 F= -.66448108E+03 E0= -.66448087E+03  d E =-.416075E-03
   1 F= -.66474705E+03 E0= -.66474705E+03  d E =-.664747E+03
   2 F= -.66482782E+03 E0= -.66482782E+03  d E =-.664828E+03
   3 F= -.66506548E+03 E0= -.66506548E+03  d E =-.665065E+03
   4 F= -.66523523E+03 E0= -.66523523E+03  d E =-.665235E+03
   5 F= -.66535984E+03 E0= -.66535984E+03  d E =-.665360E+03
   6 F= -.66544099E+03 E0= -.66544099E+03  d E =-.665441E+03
   7 F= -.66548184E+03 E0= -.66548184E+03  d E =-.665482E+03
   8 F= -.66550879E+03 E0= -.66550879E+03  d E =-.665509E+03
   9 F= -.66554189E+03 E0= -.66554189E+03  d E =-.665542E+03
  10 F= -.66556359E+03 E0= -.66556359E+03  d E =-.665564E+03
  11 F= -.66558413E+03 E0= -.66558413E+03  d E =-.665584E+03
  12 F= -.66557947E+03 E0= -.66557947E+03  d E =-.665579E+03
  13 F= -.66561472E+03 E0= -.66561472E+03  d E =-.665615E+03
  14 F= -.66562474E+03 E0= -.66562474E+03  d E =-.665625E+03
  15 F= -.66564341E+03 E0= -.66564341E+03  d E =-.665643E+03
  16 F= -.66561025E+03 E0= -.66561025E+03  d E =-.665610E+03
  17 F= -.66566321E+03 E0= -.66566321E+03  d E =-.665663E+03
  18 F= -.66567409E+03 E0= -.66567409E+03  d E =-.665674E+03
  19 F= -.66568229E+03 E0= -.66568229E+03  d E =-.665682E+03
  20 F= -.66569934E+03 E0= -.66569934E+03  d E =-.665699E+03
  21 F= -.66570257E+03 E0= -.66570257E+03  d E =-.665703E+03
  22 F= -.66571500E+03 E0= -.66571500E+03  d E =-.665715E+03
  23 F= -.66572111E+03 E0= -.66572111E+03  d E =-.665721E+03
  24 F= -.66572292E+03 E0= -.66572292E+03  d E =-.665723E+03
  25 F= -.66572824E+03 E0= -.66572824E+03  d E =-.665728E+03
  26 F= -.66572820E+03 E0= -.66572820E+03  d E =-.665728E+03
  27 F= -.66573151E+03 E0= -.66573151E+03  d E =-.665732E+03
   1 F= -.66573207E+03 E0= -.66573207E+03  d E =-.232321E-12

       N       E                     dE             d eps       ncg     rms          rms(c)
...
DAV:   3    -0.665729840828E+03    0.19198E-01   -0.19617E-01   696   0.360E+00    0.689E-01
DAV:   4    -0.665731601600E+03   -0.17608E-02   -0.87786E-02   768   0.261E+00    0.385E-01
DAV:   5    -0.665732354349E+03   -0.75275E-03   -0.23835E-02   648   0.160E+00    0.250E-01
DAV:   6    -0.665732295110E+03    0.59239E-04   -0.39609E-03   616   0.606E-01    0.167E-01
DAV:   7    -0.665732100259E+03    0.19485E-03   -0.20832E-03   528   0.466E-01    0.711E-02
DAV:   8    -0.665732073056E+03    0.27203E-04   -0.98673E-04   448   0.258E-01
   1 F= -.66573207E+03 E0= -.66573207E+03  d E =-.232321E-12

  free  energy   TOTEN  =      -665.73207306 eV
  energy  without entropy=     -665.73207306  energy(sigma->0) =     -665.73207306
```

At this charge every ion could keep its nominal one. It started from PET-MAD's structure, slightly shaken. In 29 steps F fell by 1.25 eV, E0 ended at −665.7321 eV, and the largest force ended at 0.059 eV/Å. Its electrons are even in number, and this run had no unpaired spins. The relaxation and the second sampling of k took 32 min of wall time on 16 CPU cores.

Its atoms are H 1, Li 2 to 8, Na 9 to 16, Cu 17 to 24, Ga 25 to 31 and Br 32 to 61. These are the relaxed atoms nearest to the defect, and any others that moved far.

| Atom | From the defect (Å) | Offset x, y, z (Å) | Moved (Å) |
|---|---|---|---|
| H1 (the defect's) | 0.00 | 0.00 0.00 0.00 |  |
| Ga30 | 1.53 | −1.28 0.27 0.79 | 0.82 |
| Br45 | 2.75 | 2.03 1.79 −0.51 | 0.36 |
| Br46 | 2.85 | 1.02 −2.52 −0.85 | 0.33 |
| Br49 | 3.24 | 0.51 1.15 2.98 | 0.52 |
| Br37 | 3.28 | −3.02 −1.29 0.14 | 0.28 |
| Br33 | 3.35 | −1.40 0.67 −2.97 | 0.09 |
| Cu21 | 3.38 | −1.04 −0.64 3.15 | 2.20 |
| Cu23 | 3.41 | 2.62 1.20 1.82 | 0.08 |
| Br36 | 3.42 | −2.27 2.42 0.82 | 0.38 |
| Br56 | 3.80 | 0.10 −2.70 2.68 | 0.10 |
| Na16 | 3.82 | 3.59 −0.60 −1.14 | 0.24 |
| Cu24 | 3.96 | 2.28 −2.87 1.49 | 0.37 |
| Li3 | 4.00 | 0.43 −2.08 −3.38 | 0.32 |
| Ga28 | 4.07 | −1.17 −3.89 −0.24 | 0.34 |
| Cu18 | 5.95 | 4.67 −3.57 0.93 | 1.20 |
| Cu22 | 6.10 | −0.66 −4.88 3.60 | 0.52 |
| Ga27 | 6.57 | 0.22 −6.35 1.69 | 0.57 |

VASP's levels round the last filled one were these, in eV.

```
 k-point     1 :       0.2300   -0.2720   -0.2500
  band No.  band energies     occupation
    221       1.5023      2.00000
    222       1.5057      2.00000
    223       1.5527      2.00000
    224       1.6603      2.00000
    225       1.6754      2.00000
    226       1.7196      2.00000
    227       2.9930      0.00000
    228       3.4131      0.00000
    229       3.8450      0.00000
    230       4.3853      0.00000
    231       4.5256      0.00000
    232       4.7134      0.00000
```

The mean potential at the atoms differs from the perfect cell's so that +0.041 eV is added to each, and the perfect cell's highest filled level, 1.933 eV, is taken away. The shares are from VASP's projections on the atoms.

| Band | Level (eV) | Filling | Atoms spanned | Largest shares |
|---|---|---|---|---|
| 226 | −0.17 | 1.00 | 2.7 | Cu17 60%, Cu18 8%, Cu23 5% |
| 227 | 1.10 | 0.00 | 6.3 | Ga30 31%, Cu21 21%, Br49 9% |
| 228 | 1.52 | 0.00 | 11.2 | Ga27 17%, Ga31 12%, Ga28 12% |

VASP's potentials at the atoms were these, in eV.

```
       1 -36.4027       2 -30.2328       3 -30.5791       4 -30.1855       5 -30.2856
       6 -30.1604       7 -29.9216       8 -30.1751       9 -51.9470      10 -51.7411
      11 -51.9452      12 -52.0971      13 -51.9069      14 -52.1974      15 -51.8216
      16 -52.1357      17 -72.9376      18 -73.0932      19 -74.2400      20 -73.5055
      21 -74.3797      22 -74.3942      23 -73.0344      24 -73.2946      25 -72.8473
      26 -72.7297      27 -73.0057      28 -73.1061      29 -73.0639      30 -73.6226
      31 -73.4069      32 -68.0605      33 -68.7172      34 -68.5723      35 -68.8271
      36 -68.8945      37 -69.0911      38 -68.7110      39 -68.4114      40 -68.3673
      41 -68.2653      42 -68.5124      43 -68.1909      44 -68.2927      45 -68.1912
      46 -68.6803      47 -68.6883      48 -68.9723      49 -68.8496      50 -68.3622
      51 -68.0611      52 -68.1289      53 -68.4367      54 -68.1613      55 -68.2705
      56 -69.0307      57 -68.7761      58 -68.6930      59 -68.4600      60 -68.6910
      61 -68.2282
```

The point-charge model gives +0.118 eV for the images. Beyond 5.30 Å the 37 far atoms' potentials differ from the model's by +0.044 V, with a scatter of 0.100 V. So E_corr = 0.118 − (+1)(0.044) = +0.075 eV.

E_defect − E_perfect = −665.7321 − (−660.5279) = −5.204 eV.

With the second sampling of k the same atoms gave this.

```
   1 F= -.66575825E+03 E0= -.66575825E+03  d E =-.161786E-27
```

There the difference is −665.7582 − (−660.5775) = −5.181 eV. The error bar is √(0.023² + 0.100² + 0.001²), which is rounded to 0.10 eV.

Against the pure elements, with E_F = 0, E_f = −5.204 + (0.075) − (−3.397) + (+1)(1.130) = −0.60 ± 0.10 eV. It becomes −0.60 − (0.00) = −0.60 eV when fixed by the rival phases.

##### Charge +1, another start, started as a proton on Br

VASP printed this energy after each step of the relaxation, in eV, and then these last iterations.

```
   1 F= -.66383465E+03 E0= -.66383465E+03  d E =-.107639E-13
   1 F= -.66425438E+03 E0= -.66425438E+03  d E =-.664254E+03
   2 F= -.66445653E+03 E0= -.66445653E+03  d E =-.664457E+03
   3 F= -.66451894E+03 E0= -.66451894E+03  d E =-.664519E+03
   4 F= -.66457178E+03 E0= -.66457178E+03  d E =-.664572E+03
   5 F= -.66467351E+03 E0= -.66467351E+03  d E =-.664674E+03
   6 F= -.66472627E+03 E0= -.66472627E+03  d E =-.664726E+03
   7 F= -.66476442E+03 E0= -.66476442E+03  d E =-.664764E+03
   8 F= -.66478531E+03 E0= -.66478531E+03  d E =-.664785E+03
   9 F= -.66480236E+03 E0= -.66480236E+03  d E =-.664802E+03
  10 F= -.66481378E+03 E0= -.66481378E+03  d E =-.664814E+03
  11 F= -.66482037E+03 E0= -.66482037E+03  d E =-.664820E+03
  12 F= -.66482551E+03 E0= -.66482551E+03  d E =-.664826E+03
  13 F= -.66482805E+03 E0= -.66482805E+03  d E =-.664828E+03
  14 F= -.66483103E+03 E0= -.66483103E+03  d E =-.664831E+03
  15 F= -.66483389E+03 E0= -.66483389E+03  d E =-.664834E+03
   1 F= -.66483555E+03 E0= -.66483555E+03  d E =-.243955E-35

       N       E                     dE             d eps       ncg     rms          rms(c)
...
DAV:   3    -0.664834778708E+03    0.28770E-01   -0.98999E-02   648   0.133E+00    0.443E-01
DAV:   4    -0.664835960850E+03   -0.11821E-02   -0.63023E-02   776   0.170E+00    0.302E-01
DAV:   5    -0.664835915907E+03    0.44943E-04   -0.14669E-02   672   0.121E+00    0.249E-01
DAV:   6    -0.664835723711E+03    0.19220E-03   -0.16001E-03   600   0.197E-01    0.147E-01
DAV:   7    -0.664835584654E+03    0.13906E-03   -0.17894E-03   616   0.294E-01    0.518E-02
DAV:   8    -0.664835548163E+03    0.36491E-04   -0.33561E-04   328   0.190E-01
   1 F= -.66483555E+03 E0= -.66483555E+03  d E =-.243955E-35

  free  energy   TOTEN  =      -664.83554816 eV
  energy  without entropy=     -664.83554816  energy(sigma->0) =     -664.83554816
```

At this charge every ion could keep its nominal one. It started from the perfect crystal's positions. In 17 steps F fell by 1.00 eV, E0 ended at −664.8356 eV, and the largest force ended at 0.041 eV/Å. Its electrons are even in number, and this run had no unpaired spins. The relaxation and the second sampling of k took 14 min of wall time on 16 CPU cores.

Its atoms are H 1, Li 2 to 8, Na 9 to 16, Cu 17 to 24, Ga 25 to 31 and Br 32 to 61. These are the relaxed atoms nearest to the defect, and any others that moved far.

| Atom | From the defect (Å) | Offset x, y, z (Å) | Moved (Å) |
|---|---|---|---|
| H1 (the defect's) | 0.00 | 0.00 0.00 0.00 |  |
| Br45 | 1.59 | 0.54 1.48 0.18 | 0.28 |
| Br46 | 1.89 | −0.36 −1.83 −0.29 | 0.40 |
| Na16 | 2.81 | 2.64 −0.55 −0.77 | 0.36 |
| Ga30 | 3.12 | −2.26 −0.22 2.13 | 0.69 |
| Na13 | 3.50 | −0.02 2.33 −2.61 | 0.09 |
| Cu23 | 3.54 | 1.73 1.22 2.83 | 0.43 |
| Li3 | 3.57 | −0.83 −2.00 −2.84 | 0.17 |
| Br33 | 3.59 | −2.53 0.77 −2.42 | 0.04 |
| Br58 | 3.60 | 2.62 −1.00 2.26 | 0.05 |
| Br42 | 3.75 | 1.35 −0.08 −3.50 | 0.04 |
| Cu24 | 3.85 | 1.13 −2.85 2.32 | 0.07 |
| Br49 | 4.10 | −0.38 1.20 3.91 | 0.11 |
| Br56 | 4.39 | −1.02 −2.74 3.28 | 0.09 |
| Cu21 | 5.02 | −2.82 1.84 3.72 | 0.41 |
| Li7 | 5.10 | 3.36 3.79 −0.58 | 0.75 |

VASP's levels round the last filled one were these, in eV.

```
 k-point     1 :       0.2300   -0.2720   -0.2500
  band No.  band energies     occupation
    221       1.5314      2.00000
    222       1.5578      2.00000
    223       1.6037      2.00000
    224       1.7318      2.00000
    225       1.7398      2.00000
    226       1.9585      2.00000
    227       3.7772      0.00000
    228       3.9071      0.00000
    229       4.4003      0.00000
    230       4.6324      0.00000
    231       4.7439      0.00000
    232       4.8351      0.00000
```

The mean potential at the atoms differs from the perfect cell's so that −0.016 eV is added to each, and the perfect cell's highest filled level, 1.933 eV, is taken away. The shares are from VASP's projections on the atoms.

| Band | Level (eV) | Filling | Atoms spanned | Largest shares |
|---|---|---|---|---|
| 226 | 0.01 | 1.00 | 4 | Cu18 39%, Cu17 30%, Br37 6% |
| 227 | 1.83 | 0.00 | 12.9 | Cu19 14%, Ga28 12%, Ga31 12% |

VASP's potentials at the atoms were these, in eV.

```
       1 -39.2617       2 -30.3302       3 -30.4390       4 -30.1777       5 -30.3178
       6 -30.0456       7 -29.8706       8 -30.0672       9 -51.8889      10 -51.7590
      11 -51.8908      12 -52.1618      13 -51.9190      14 -52.2106      15 -51.7667
      16 -52.3544      17 -72.8071      18 -72.9828      19 -73.8396      20 -73.3629
      21 -73.4563      22 -74.3130      23 -73.0983      24 -73.0874      25 -72.7847
      26 -72.6259      27 -72.9218      28 -72.9816      29 -73.0365      30 -72.7433
      31 -73.2126      32 -68.1311      33 -68.6516      34 -68.4938      35 -68.6973
      36 -68.7247      37 -68.7614      38 -68.5993      39 -68.5602      40 -68.3271
      41 -68.1704      42 -68.4749      43 -68.2209      44 -68.4583      45 -69.4413
      46 -68.8123      47 -68.6667      48 -68.8133      49 -68.6497      50 -68.3183
      51 -68.0438      52 -68.0087      53 -68.5885      54 -68.2478      55 -68.4005
      56 -68.7071      57 -68.8126      58 -68.9154      59 -68.2920      60 -68.5748
      61 -68.1334
```

The point-charge model gives +0.118 eV for the images. Beyond 5.30 Å the 33 far atoms' potentials differ from the model's by +0.006 V, with a scatter of 0.060 V. So E_corr = 0.118 − (+1)(0.006) = +0.113 eV.

E_defect − E_perfect = −664.8356 − (−660.5279) = −4.308 eV.

With the second sampling of k the same atoms gave this.

```
   1 F= -.66485252E+03 E0= -.66485252E+03  d E =-.789500E-28
```

There the difference is −664.8525 − (−660.5775) = −4.275 eV. The error bar is √(0.033² + 0.060² + 0.004²), which is rounded to 0.07 eV.

Against the pure elements, with E_F = 0, E_f = −4.308 + (0.113) − (−3.397) + (+1)(1.130) = 0.33 ± 0.07 eV. It becomes 0.33 − (0.00) = 0.33 eV when fixed by the rival phases. The first start shown for this charge has a formation energy lower by 0.935 eV, and that one counts.

##### Charge 0

VASP printed this energy after each step of the relaxation, in eV, and then these last iterations.

```
   1 F= -.66271378E+03 E0= -.66271378E+03  d E =-.132416E-23  mag=     1.0004
   1 F= -.66244046E+03 E0= -.66244046E+03  d E =-.662440E+03  mag=     1.0000
   2 F= -.66300701E+03 E0= -.66300701E+03  d E =-.663007E+03  mag=     1.0000
   3 F= -.66309749E+03 E0= -.66309749E+03  d E =-.663097E+03  mag=     1.0000
   4 F= -.66311765E+03 E0= -.66311765E+03  d E =-.663118E+03  mag=     1.0000
   5 F= -.66313627E+03 E0= -.66313627E+03  d E =-.663136E+03  mag=     1.0000
   6 F= -.66314963E+03 E0= -.66314963E+03  d E =-.663150E+03  mag=     1.0000
   7 F= -.66315421E+03 E0= -.66315421E+03  d E =-.663154E+03  mag=     1.0000
   8 F= -.66316400E+03 E0= -.66316400E+03  d E =-.663164E+03  mag=     1.0000
   9 F= -.66316913E+03 E0= -.66316913E+03  d E =-.663169E+03  mag=     1.0000
  10 F= -.66317482E+03 E0= -.66317482E+03  d E =-.663175E+03  mag=     1.0000
  11 F= -.66317954E+03 E0= -.66317954E+03  d E =-.663180E+03  mag=     1.0000
  12 F= -.66318593E+03 E0= -.66318593E+03  d E =-.663186E+03  mag=     1.0000
  13 F= -.66318822E+03 E0= -.66318822E+03  d E =-.663188E+03  mag=     1.0000
  14 F= -.66319349E+03 E0= -.66319349E+03  d E =-.663193E+03  mag=     1.0000
  15 F= -.66319823E+03 E0= -.66319823E+03  d E =-.663198E+03  mag=     1.0000
  16 F= -.66320139E+03 E0= -.66320139E+03  d E =-.663201E+03  mag=     1.0000
  17 F= -.66317729E+03 E0= -.66317729E+03  d E =-.663177E+03  mag=     1.0000
  18 F= -.66320934E+03 E0= -.66320934E+03  d E =-.663209E+03  mag=     1.0000
  19 F= -.66321596E+03 E0= -.66321596E+03  d E =-.663216E+03  mag=     1.0000
  20 F= -.66320534E+03 E0= -.66320534E+03  d E =-.663205E+03  mag=     1.0000
  21 F= -.66323127E+03 E0= -.66323127E+03  d E =-.663231E+03  mag=     1.0000
  22 F= -.66323778E+03 E0= -.66323778E+03  d E =-.663238E+03  mag=     1.0000
  23 F= -.66324622E+03 E0= -.66324622E+03  d E =-.663246E+03  mag=     1.0000
  24 F= -.66324585E+03 E0= -.66324585E+03  d E =-.663246E+03  mag=     1.0000
  25 F= -.66326117E+03 E0= -.66326117E+03  d E =-.663261E+03  mag=     1.0000
  26 F= -.66326481E+03 E0= -.66326481E+03  d E =-.663265E+03  mag=     1.0000
   1 F= -.66326774E+03 E0= -.66326774E+03  d E =-.120357E-19  mag=     1.0000
   1 F= -.66326629E+03 E0= -.66326629E+03  d E =-.131392E-19  mag=     0.9998
   1 F= -.66327220E+03 E0= -.66327220E+03  d E =-.147015E-18  mag=     1.0000

       N       E                     dE             d eps       ncg     rms          rms(c)
...
DAV:   6    -0.663273268669E+03   -0.83015E-02   -0.11437E-01  1544   0.248E+00    0.439E-01
DAV:   7    -0.663272603633E+03    0.66504E-03   -0.31722E-02  1200   0.160E+00    0.317E-01
DAV:   8    -0.663272464043E+03    0.13959E-03   -0.14610E-02  1288   0.131E+00    0.175E-01
DAV:   9    -0.663272247936E+03    0.21611E-03   -0.56362E-03  1264   0.671E-01    0.108E-01
DAV:  10    -0.663272225437E+03    0.22499E-04   -0.15235E-03   864   0.213E-01    0.770E-02
DAV:  11    -0.663272201302E+03    0.24136E-04   -0.38104E-04   704   0.133E-01
   1 F= -.66327220E+03 E0= -.66327220E+03  d E =-.147015E-18  mag=     1.0000

  free  energy   TOTEN  =      -663.27220130 eV
  energy  without entropy=     -663.27220130  energy(sigma->0) =     -663.27220130
```

It has 1 electron more than the nominal charges would give. It started from PET-MAD's structure, with the bonds round one or two ions bent to hold the extra charge, slightly shaken. In 30 steps F fell by 0.56 eV, E0 ended at −663.2722 eV, and the largest force ended at 0.057 eV/Å. The cell's moment is 1.00 μB. The relaxation and the second sampling of k took 28 min of wall time on 16 CPU cores.

Its atoms are H 1, Li 2 to 8, Na 9 to 16, Cu 17 to 24, Ga 25 to 31 and Br 32 to 61. These are the relaxed atoms nearest to the defect, and any others that moved far or hold much spin, with the moments that VASP found in their spheres.

| Atom | From the defect (Å) | Offset x, y, z (Å) | Moved (Å) | Moment (μB) |
|---|---|---|---|---|
| H1 (the defect's) | 0.00 | 0.00 0.00 0.00 |  | 0.05 |
| Ga30 | 1.55 | −0.87 −0.21 1.27 | 0.81 | 0.20 |
| Br33 | 2.78 | −0.98 0.24 −2.59 | 0.18 | 0.00 |
| Br45 | 2.85 | 2.48 1.40 0.08 | 0.33 | 0.00 |
| Br46 | 3.11 | 1.37 −2.78 −0.29 | 0.17 | 0.00 |
| Br36 | 3.18 | −1.88 2.14 1.39 | 0.25 | 0.02 |
| Br37 | 3.23 | −2.68 −1.76 0.37 | 0.06 | 0.04 |
| Na13 | 3.48 | 1.48 1.86 −2.54 | 0.05 | 0.00 |
| Cu17 | 3.64 | −3.05 −0.86 −1.79 | 0.10 | 0.02 |
| Cu21 | 3.65 | −0.60 −0.91 3.48 | 2.08 | 0.23 |
| Li2 | 3.73 | −2.35 2.63 −1.23 | 0.13 | 0.00 |
| Na14 | 3.82 | 0.72 3.49 1.37 | 0.11 | 0.00 |
| Li3 | 3.85 | 0.79 −2.44 −2.87 | 0.25 | 0.00 |
| Cu23 | 4.02 | 3.11 0.86 2.39 | 0.04 | 0.01 |
| Cu24 | 4.67 | 2.69 −3.24 2.03 | 0.33 | 0.00 |
| Cu18 | 6.48 | 5.15 −3.68 1.38 | 0.98 | 0.00 |

VASP's levels round the last filled one were these, in eV.

```
 spin component 1
 k-point     1 :       0.2300   -0.2720   -0.2500
  band No.  band energies     occupation
    222       1.4863      1.00000
    223       1.5203      1.00000
    224       1.6255      1.00000
    225       1.7065      1.00000
    226       1.7654      1.00000
    227       2.0221      1.00000
    228       3.5036      0.00000
    229       3.8442      0.00000
    230       4.4163      0.00000
    231       4.6293      0.00000
    232       4.7689      0.00000
    233       4.8978      0.00000
 spin component 2
 k-point     1 :       0.2300   -0.2720   -0.2500
  band No.  band energies     occupation
    221       1.4953      1.00000
    222       1.5113      1.00000
    223       1.5329      1.00000
    224       1.6397      1.00000
    225       1.7192      1.00000
    226       1.7803      1.00000
    227       2.7288      0.00000
    228       3.5283      0.00000
    229       3.8508      0.00000
    230       4.4274      0.00000
    231       4.6378      0.00000
    232       4.7823      0.00000
```

The mean potential at the atoms differs from the perfect cell's so that +0.021 eV is added to each, and the perfect cell's highest filled level, 1.933 eV, is taken away. The shares are from VASP's projections on the atoms.

| Spin | Band | Level (eV) | Filling | Atoms spanned | Largest shares |
|---|---|---|---|---|---|
| up | 227 | 0.11 | 1.00 | 6.8 | Cu21 27%, Ga30 21%, Cu17 9% |
| up | 228 | 1.59 | 0.00 | 11 | Ga27 18%, Ga31 15%, Cu22 11% |
| down | 226 | −0.13 | 1.00 | 2.5 | Cu17 63%, Cu18 8%, Cu23 4% |
| down | 227 | 0.82 | 0.00 | 5.3 | Cu21 32%, Ga30 26%, Br49 7% |
| down | 228 | 1.62 | 0.00 | 11.2 | Ga27 17%, Ga31 15%, Cu22 11% |

E_defect − E_perfect = −663.2722 − (−660.5279) = −2.744 eV.

With the second sampling of k the same atoms gave this.

```
   1 F= -.66329217E+03 E0= -.66329217E+03  d E =-.157652E-13  mag=     1.0000
```

There the difference is −663.2922 − (−660.5775) = −2.715 eV. The error bar is √(0.030² + 0.002²), which is rounded to 0.03 eV.

Against the pure elements, with E_F = 0, E_f = −2.744 − (−3.397) = 0.65 ± 0.03 eV. It becomes 0.65 − (0.00) = 0.65 eV when fixed by the rival phases.

##### Charge −1

VASP printed this energy after each step of the relaxation, in eV, and then these last iterations.

```
   1 F= -.66040251E+03 E0= -.66040251E+03  d E =-.122437E-23
   1 F= -.66070708E+03 E0= -.66070708E+03  d E =-.660707E+03
   2 F= -.66082407E+03 E0= -.66082407E+03  d E =-.660824E+03
   3 F= -.66082760E+03 E0= -.66082760E+03  d E =-.660828E+03
   4 F= -.66086396E+03 E0= -.66086396E+03  d E =-.660864E+03
   5 F= -.66087896E+03 E0= -.66087896E+03  d E =-.660879E+03
   6 F= -.66088963E+03 E0= -.66088963E+03  d E =-.660890E+03
   7 F= -.66089627E+03 E0= -.66089627E+03  d E =-.660896E+03
   8 F= -.66090131E+03 E0= -.66090131E+03  d E =-.660901E+03
   9 F= -.66090709E+03 E0= -.66090709E+03  d E =-.660907E+03
  10 F= -.66091204E+03 E0= -.66091204E+03  d E =-.660912E+03
  11 F= -.66091603E+03 E0= -.66091603E+03  d E =-.660916E+03
  12 F= -.66091928E+03 E0= -.66091928E+03  d E =-.660919E+03
  13 F= -.66092089E+03 E0= -.66092089E+03  d E =-.660921E+03
  14 F= -.66092326E+03 E0= -.66092326E+03  d E =-.660923E+03
  15 F= -.66092427E+03 E0= -.66092427E+03  d E =-.660924E+03
  16 F= -.66092629E+03 E0= -.66092629E+03  d E =-.660926E+03
  17 F= -.66092631E+03 E0= -.66092631E+03  d E =-.660926E+03
  18 F= -.66092859E+03 E0= -.66092859E+03  d E =-.660929E+03
  19 F= -.66092563E+03 E0= -.66092563E+03  d E =-.660926E+03
  20 F= -.66093115E+03 E0= -.66093115E+03  d E =-.660931E+03
   1 F= -.66093221E+03 E0= -.66093221E+03  d E =-.142799E-24

       N       E                     dE             d eps       ncg     rms          rms(c)
DAV:   1    -0.660977262478E+03   -0.66098E+03   -0.40687E+00   504   0.448E+00    0.267E+00
DAV:   2    -0.660948753362E+03    0.28509E-01   -0.27950E-01   680   0.199E+00    0.892E-01
DAV:   3    -0.660931435650E+03    0.17318E-01   -0.60487E-02   616   0.809E-01    0.328E-01
DAV:   4    -0.660931900380E+03   -0.46473E-03   -0.31337E-02   696   0.784E-01    0.169E-01
DAV:   5    -0.660932266897E+03   -0.36652E-03   -0.60601E-03   672   0.596E-01    0.185E-01
DAV:   6    -0.660932209801E+03    0.57095E-04   -0.73150E-04   432   0.273E-01
   1 F= -.66093221E+03 E0= -.66093221E+03  d E =-.142799E-24

  free  energy   TOTEN  =      -660.93220980 eV
  energy  without entropy=     -660.93220980  energy(sigma->0) =     -660.93220980
```

It has 2 electrons more than the nominal charges would give. It started from PET-MAD's structure, slightly shaken. In 22 steps F fell by 0.53 eV, E0 ended at −660.9322 eV, and the largest force ended at 0.024 eV/Å. Its electrons are even in number, and this run had no unpaired spins. The relaxation and the second sampling of k took 16 min of wall time on 16 CPU cores.

Its atoms are H 1, Li 2 to 8, Na 9 to 16, Cu 17 to 24, Ga 25 to 31 and Br 32 to 61. These are the relaxed atoms nearest to the defect, and any others that moved far.

| Atom | From the defect (Å) | Offset x, y, z (Å) | Moved (Å) |
|---|---|---|---|
| H1 (the defect's) | 0.00 | 0.00 0.00 0.00 |  |
| Ga30 | 1.60 | 0.13 −0.82 1.36 | 0.98 |
| Li2 | 2.25 | −1.34 1.72 −0.56 | 0.50 |
| Br33 | 2.65 | −0.02 −0.82 −2.52 | 0.50 |
| Br36 | 2.97 | −1.03 1.83 2.09 | 0.40 |
| Cu17 | 3.19 | −2.17 −1.67 −1.63 | 0.19 |
| Br37 | 3.22 | −1.81 −2.62 0.50 | 0.24 |
| Br45 | 3.28 | 3.20 0.51 0.52 | 0.09 |
| Na13 | 3.35 | 2.34 0.99 −2.18 | 0.13 |
| Br32 | 3.57 | 0.84 3.27 −1.15 | 0.10 |
| Na14 | 3.66 | 1.66 2.78 1.71 | 0.05 |
| Br54 | 3.70 | −3.64 0.24 −0.65 | 0.07 |
| Br46 | 3.79 | 2.04 −3.19 −0.05 | 0.31 |
| Cu21 | 3.83 | 0.36 −1.51 3.50 | 1.91 |

VASP's levels round the last filled one were these, in eV.

```
 k-point     1 :       0.2300   -0.2720   -0.2500
  band No.  band energies     occupation
    222       1.5478      2.00000
    223       1.5619      2.00000
    224       1.6908      2.00000
    225       1.7577      2.00000
    226       1.8520      2.00000
    227       2.1157      2.00000
    228       3.7944      0.00000
    229       3.9595      0.00000
    230       4.5218      0.00000
    231       4.6663      0.00000
    232       4.8052      0.00000
    233       4.9395      0.00000
```

The mean potential at the atoms differs from the perfect cell's so that −0.007 eV is added to each, and the perfect cell's highest filled level, 1.933 eV, is taken away. The shares are from VASP's projections on the atoms.

| Band | Level (eV) | Filling | Atoms spanned | Largest shares |
|---|---|---|---|---|
| 227 | 0.18 | 1.00 | 3.9 | Cu21 47%, Ga30 13%, Cu17 8% |
| 228 | 1.85 | 0.00 | 12.7 | Cu19 13%, Ga31 12%, Ga29 12% |

VASP's potentials at the atoms were these, in eV.

```
       1 -35.3622       2 -30.4567       3 -30.4821       4 -30.2536       5 -30.4845
       6 -30.0644       7 -30.1553       8 -30.2765       9 -52.1109      10 -51.9239
      11 -51.9874      12 -52.1896      13 -52.0911      14 -52.2742      15 -51.8569
      16 -52.3941      17 -72.8872      18 -73.0787      19 -73.8545      20 -73.5036
      21 -73.0159      22 -74.3462      23 -73.0090      24 -73.2145      25 -72.9063
      26 -72.6540      27 -72.9816      28 -72.9721      29 -73.0594      30 -72.2502
      31 -73.2862      32 -68.2873      33 -68.7140      34 -68.4531      35 -68.7975
      36 -68.4479      37 -68.8616      38 -68.6111      39 -68.3365      40 -67.9451
      41 -68.2129      42 -68.5266      43 -68.2258      44 -68.3928      45 -68.5228
      46 -68.5505      47 -68.6577      48 -68.8592      49 -68.4347      50 -68.3949
      51 -68.1415      52 -68.0597      53 -68.5621      54 -68.3767      55 -68.5450
      56 -68.8302      57 -68.7936      58 -69.0203      59 -68.3645      60 -68.6409
      61 -68.1338
```

The point-charge model gives +0.118 eV for the images. Beyond 5.30 Å the 36 far atoms' potentials differ from the model's by −0.022 V, with a scatter of 0.081 V. So E_corr = 0.118 − (−1)(−0.022) = +0.096 eV.

E_defect − E_perfect = −660.9322 − (−660.5279) = −0.404 eV.

With the second sampling of k the same atoms gave this.

```
   1 F= -.66095637E+03 E0= -.66095637E+03  d E =-.282202E-11
```

There the difference is −660.9564 − (−660.5775) = −0.379 eV. The error bar is √(0.025² + 0.081² + 0.002²), which is rounded to 0.09 eV.

Against the pure elements, with E_F = 0, E_f = −0.404 + (0.096) − (−3.397) + (−1)(1.130) = 1.96 ± 0.09 eV. It becomes 1.96 − (0.00) = 1.96 eV when fixed by the rival phases.

##### Its transition levels

Its lowest states cross where E_F = (0.65 − (−0.60))/1 = 1.26 eV, from +1 to 0 and E_F = (1.96 − (0.65))/1 = 1.31 eV, from 0 to −1.

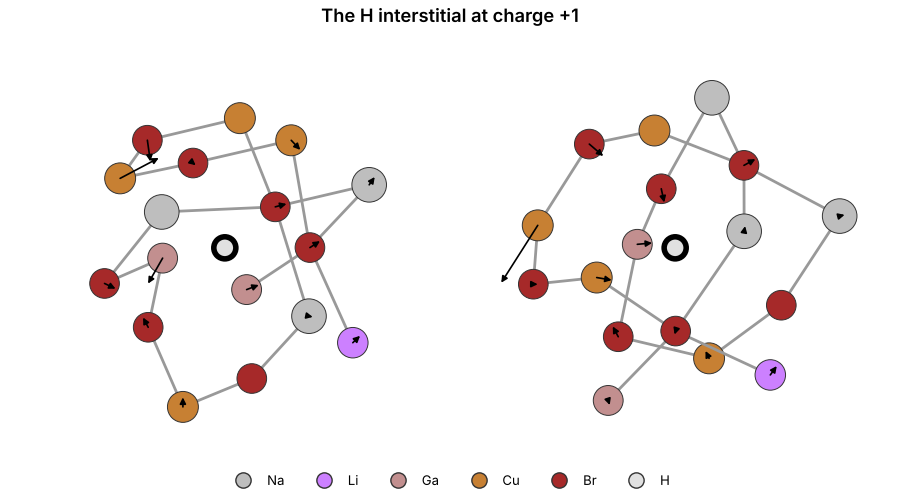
The relaxed atoms within 4.1 Å of the H interstitial at charge +1, in two views. The defect's own atom has a thick black ring. An arrow starts at an atom's new place and shows the move that brought it there, at true scale, where that is over 0.1 Å.

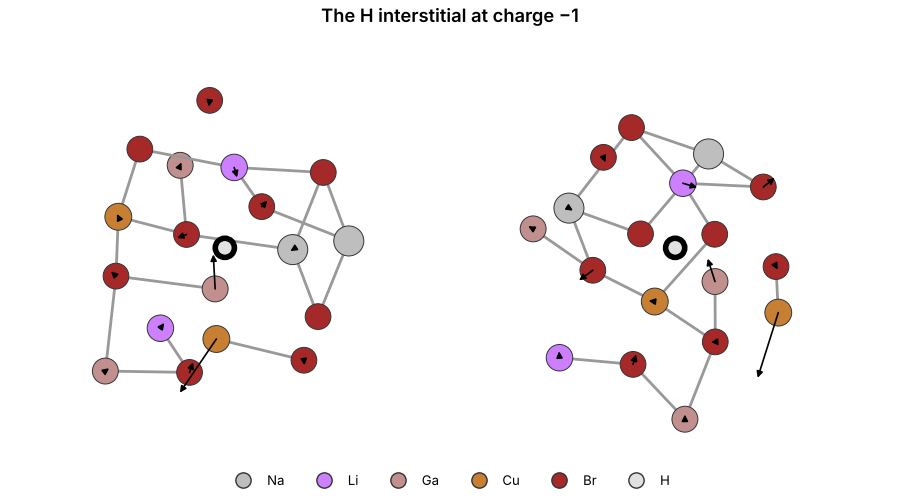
The relaxed atoms within 4.9 Å of the H interstitial at charge −1, in two views. The defect's own atom has a thick black ring. An arrow starts at an atom's new place and shows the move that brought it there, at true scale, where that is over 0.1 Å.

### All the dopants' energies

| Dopant | Charge | fixed by the rival phases (eV) | Error bar (eV) |
|---|---|---|---|
| Ca-on-Na substitute | +1 | −0.32 | 0.04 |
| Ca-on-Na substitute | 0 | 1.30 | 0.03 |
| Ca-on-Na substitute | −1 | 2.66 | 0.17 |
| Se-on-Br substitute | −1 | 1.55 | 0.08 |
| Zn-on-Li substitute | +1 | −0.15 | 0.06 |
| Zn-on-Li substitute | 0 | 1.62 | 0.04 |
| Zn-on-Li substitute | −1 | 3.31 | 0.28 |
| Zn-on-Cu substitute | +1 | −0.78 | 0.04 |
| Zn-on-Cu substitute | 0 | 0.93 | 0.04 |
| Zn-on-Cu substitute | −1 | 2.59 | 0.27 |
| Mg-on-Ga substitute | +1 | −0.13 | 0.09 |
| Mg-on-Ga substitute | 0 | 1.64 | 0.06 |
| Mg-on-Ga substitute | −1 | 2.99 | 0.31 |
| H interstitial | +1 | −0.60 | 0.10 |
| H interstitial | 0 | 0.65 | 0.03 |
| H interstitial | −1 | 1.96 | 0.09 |

These are for a Fermi level at the valence band's top. A value that stays negative at the crystal's own Fermi level means that the dopant would alloy with it, or form a compound that wasn't counted.

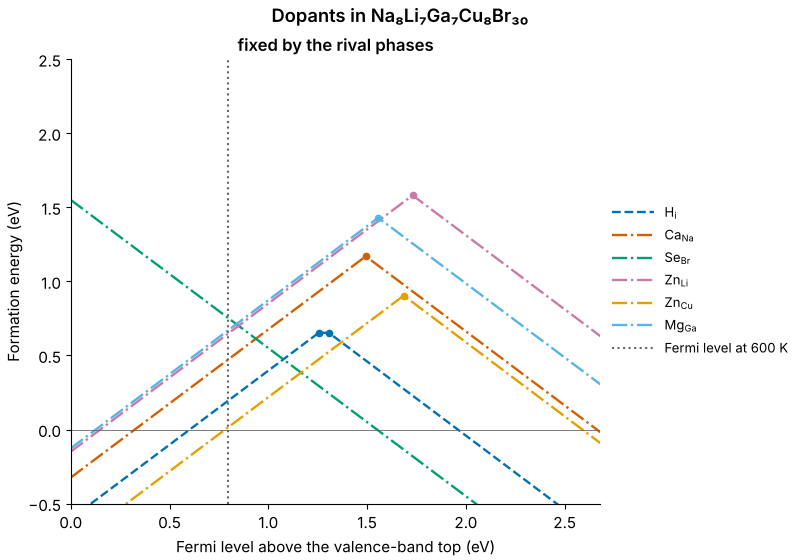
Each dopant's formation energy against the Fermi level, in the lowest of the charge states that gave an energy, at the chemical potentials that the rival phases calculated here fix. A line's slope is the charge, and a dot is a transition level. Each dopant is as rich as its element and the binaries that were calculated allow, and its subscript is the site that it takes, or i between the sites. The dotted line is the Fermi level at which the undoped crystal is neutral at 600 K. Lines above 2.5 eV or below −0.5 eV are cut off.

| Dopant | Transition levels (eV above the valence band's top) |
|---|---|
| Ca-on-Na substitute | (+1/−1) at 1.49 ± 0.08 |
| Se-on-Br substitute | −1 throughout, of the charges tried |
| Zn-on-Li substitute | (+1/−1) at 1.73 ± 0.14 |
| Zn-on-Cu substitute | (+1/−1) at 1.69 ± 0.13 |
| Mg-on-Ga substitute | (+1/−1) at 1.56 ± 0.16 |
| H interstitial | (+1/0) at 1.26 ± 0.10; (0/−1) at 1.31 ± 0.08 |

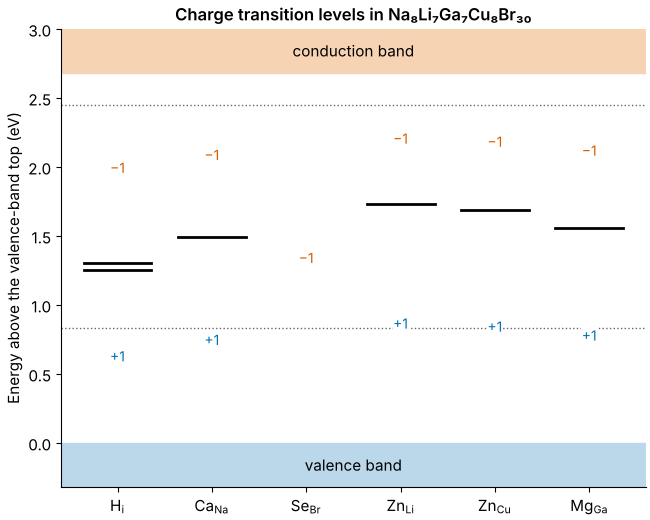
Each dopant's transition levels in the gap, as black bars, with the charge that it takes for a Fermi level between them. Only some charges were tried, so a level can be missing, most of all for a dear defect. One without a bar keeps one of those charges across the gap, and a range too narrow for a label has none. The band edges are HSE06's, and the dotted lines are those of r²SCAN+rVV10.

### What doping would give

For each dopant the neutrality of the crystal was solved again, with 1.0×10¹⁸ of its atoms per cm³ put in whether or not they would dissolve. The native defects reach equilibrium with them at 600 K, and all are then frozen and cooled to 300 K. Where native defects are cheap they take up a dopant's charge, and the carriers stay near the undoped crystal's, which has 7.0×10⁷ holes and under 1 electrons per cm³ when fixed by the rival phases. Electrons are taken to trap themselves, by 0.64 ± 0.10 eV with HSE06's edge, and those that have aren't counted as free.

| Dopant | Condition | Fermi level at 600 K (eV) | Commonest native defect (cm⁻³) | Fermi level at 300 K (eV) | Free holes (cm⁻³) | Free electrons (cm⁻³) | Self-trapped carriers (cm⁻³) | The sought free carrier, middle 68% of 150 draws from the error bars |
|---|---|---|---|---|---|---|---|---|
| Ca-on-Na substitute | fixed by the rival phases | 0.80 | Na-on-Ga antisite, 6.9×10²⁰ | 0.77 | 6.9×10⁷ | under 1 | 1.9×10⁰ | electrons, under 1 |
| Se-on-Br substitute | fixed by the rival phases | 0.80 | Na-on-Ga antisite, 6.9×10²⁰ | 0.76 | 7.1×10⁷ | under 1 | 1.8×10⁰ | holes, 1.2×10⁷ to 1.2×10⁹ |
| Zn-on-Li substitute | fixed by the rival phases | 0.80 | Na-on-Ga antisite, 6.9×10²⁰ | 0.77 | 6.9×10⁷ | under 1 | 1.9×10⁰ | electrons, under 1 |
| Zn-on-Cu substitute | fixed by the rival phases | 0.80 | Na-on-Ga antisite, 6.9×10²⁰ | 0.77 | 6.9×10⁷ | under 1 | 1.9×10⁰ | electrons, under 1 |
| Mg-on-Ga substitute | fixed by the rival phases | 0.80 | Na-on-Ga antisite, 6.9×10²⁰ | 0.77 | 6.9×10⁷ | under 1 | 1.9×10⁰ | electrons, under 1 |
| H interstitial | fixed by the rival phases | 0.80 | Na-on-Ga antisite, 6.9×10²⁰ | 0.77 | 6.9×10⁷ | under 1 | 1.9×10⁰ | electrons, under 1 |

### Limits

Each dopant was tried on one site, from one start for each charge, and all of hydrogen's charges started from its neutral structure, with +1 also started as a proton on the one anion nearest to that. One that would rather sit elsewhere, or pair with a native defect, could compensate itself, and that wasn't tested. The error bars leave out the cell's size and the functional.

